# Simulated properties of Sr3Y13Al4, polymorph F3

Sr3Y13Al4 is treated as an alloy, with no charges. A structure search gave the polymorphs and their orderings their names. “The learned potential” is the interatomic potential of that search. PET-MAD and PET-OMat are open learned potentials, and are named wherever they're used. Our DFT code, like VASP, is a plane-wave DFT code. These logs supplement a report on the compound, whose other calculations supply the inputs that aren't derived here.

F3-1, one ordering of polymorph F3, as relaxed in r²SCAN+rVV10 with no U, in fractional coordinates:
Cm; a 12.650, b 3.772, c 26.696, α 90.0, β 95.1, γ 90.0
Sr 2a 0.083 0.500 0.765
Sr 2a 0.359 0.500 0.848
Sr 2a 0.311 0.000 0.694
Y 2a 0.252 0.500 0.575
Y 2a 0.232 0.000 0.341
Y 2a 0.123 0.000 0.901
Y 2a 0.014 0.000 0.160
Y 2a 0.027 0.000 0.620
Y 2a 0.005 0.500 0.384
Y 2a 0.293 0.500 0.978
Y 2a 0.351 0.000 0.081
Y 2a 0.317 0.500 0.451
Y 2a 0.077 0.000 0.034
Y 2a 0.093 0.000 0.495
Y 2a 0.070 0.500 0.262
Y 2a 0.290 0.000 0.210
Al 2a 0.184 0.500 0.122
Al 2a 0.471 0.000 0.950
Al 2a 0.395 0.500 0.296
Al 2a 0.424 0.000 0.536
Sr has 9 or 12 neighbours at 3.51–4.50 Å (uncounted ones from 3.50, among them Al); Y has 11 to 14 neighbours at 3.07–4.19 Å (uncounted ones from 3.95); Al has 8 neighbours at 3.07–3.50 Å.

A calculation below may use another cell or other axes, or relax the structure again.

## Magnetism of Sr3Y13Al4, polymorph F3

These runs are our DFT code's, and start from VASP's structure. Unless another functional is named they are based on r²SCAN, with a Hubbard U where the polymorph has one.

These runs look for the magnetic ground state. They fix a Hubbard U, try several fillings of the open shells, and go on to compare spin orders where there are any to compare.

Starting structure, polymorph F3 (state F3-1), as r²SCAN+rVV10 relaxed it
atoms  volume (Å³ an atom)
20     31.725

The state that goes on, after relaxation of the cell and atoms in r²SCAN+D4, polymorph F3
state    atoms  volume (Å³ an atom)  space group  E (eV)        gap (eV)  moments (μB)
start 1  20     31.796               Cm           -63007.53727  0.0       none

The lowest order after its own relaxation in r²SCAN+D4, polymorph F3
state         atoms  volume (Å³ an atom)  space group  E (eV)        gap (eV)  moments (μB)
lowest order  20     31.796               Cm           -63007.53727  0.0       none

On the structure relaxed in r2SCAN+D4, polymorph F3 (20 atoms, Cm, 31.796 Å³ an atom). The gaps are between the points of a coarse k-mesh, and so are upper limits
method and order         E (eV)        gap (eV)  net moment (μB)  moments (μB)
r2SCAN+D4, lowest order  -63007.54635  0.0       0.0              none
HSE06+D4, lowest order   -62862.87091  0.0       0.0              none

Our DFT code, polymorph F3: the final runs once more, on the same structure and k-mesh, started with large moments
method     seeded Σ|m| (μB)  largest site moment (μB)  net moment (μB)  gap (eV)  E (eV)       above the earlier run (meV a cell)
r2SCAN+D4  20.0              0.23                      1.19             0.000     -63007.6797  -133
HSE06+D4   20.0              0.21                      0.53             0.000     -62862.9225  -52
a run that keeps moments and lies lower shows that the earlier one without any was an excited state. The structure wasn't relaxed again

### Limits

An order is the lowest only among the collinear ones that were tried, and on the one state of the open shells that they started from. Any temperature is for classical spins with fitted couplings. For an open f shell that isn't half filled, those leave out the shell's large anisotropy, and the temperature is no prediction.

## Charges and bonding of Sr3Y13Al4 in polymorph F3

Values are weighted means over 2 orderings of this polymorph, ordering F3-1 (Cm) (98%) and ordering F3-3 (Cm) (1%), which together stand for 100% of its weight at 300 K. Each one's share includes the orderings that it stands for, which have no DFT of their own.

Bader's analysis divides space at the surfaces across which the electron density has no gradient, so that each nucleus has a basin. The basins were found in the density of all electrons, rebuilt from the projector-augmented waves, with the weights of Yu and Trinkle in critic2. The smooth valence density was then added up in them, since a grid can't resolve the cusps at the nuclei.

### Ordering F3-1 (Cm)

The cell has 20 atoms, and these vectors in Å, which fix the axes x, y and z and all fractional coordinates: a₁ = (0.0000, -3.7725, 0.0000); a₂ = (-6.3249, 1.8862, 0.0506); a₃ = (2.1502, 0.0000, -26.6089). The density is that of r²SCAN+rVV10 in VASP at 600 eV, on a 9×5×2 mesh of k-points, and is tabulated on a grid of 64×120×450 points.

```
       N       E                     dE             d eps       ncg     rms          rms(c)
DAV:   1    -0.969940638985E+03   -0.96994E+03   -0.46754E+03 15632   0.141E+02    0.109E+02
DAV:   2    -0.329296121991E+04   -0.23230E+04   -0.50164E+04 17024   0.223E+02    0.614E+02
DAV:   3    -0.126282680747E+04    0.20301E+04   -0.36077E+03 15464   0.145E+02    0.343E+02
DAV:   4    -0.461051770183E+03    0.80178E+03   -0.43364E+03 16232   0.662E+01    0.966E+01
DAV:   5    -0.397863373135E+03    0.63188E+02   -0.10783E+03 13320   0.625E+01    0.706E+01
DAV:   6    -0.400924439434E+03   -0.30611E+01   -0.68493E+02 15728   0.304E+01    0.873E+01
DAV:   7    -0.352422933365E+03    0.48502E+02   -0.25866E+02 14712   0.200E+01    0.521E+01
DAV:   8    -0.358168920636E+03   -0.57460E+01   -0.77994E+01 14696   0.110E+01    0.530E+01
DAV:   9    -0.362848576867E+03   -0.46797E+01   -0.12073E+01 14136   0.567E+00    0.565E+01
DAV:  10    -0.357153608861E+03    0.56950E+01   -0.99141E+00 13200   0.381E+00    0.445E+01
DAV:  11    -0.357127991975E+03    0.25617E-01   -0.54580E+00 13280   0.407E+00    0.403E+01
DAV:  12    -0.353874704080E+03    0.32533E+01   -0.12538E+01 13768   0.526E+00    0.316E+01
DAV:  13    -0.353154183113E+03    0.72052E+00   -0.44370E+00 13512   0.399E+00    0.295E+01
DAV:  14    -0.352431755623E+03    0.72243E+00   -0.20475E+00 14040   0.277E+00    0.277E+01
DAV:  15    -0.352290339568E+03    0.14142E+00   -0.86991E-01 14232   0.201E+00    0.253E+01
DAV:  16    -0.351138683873E+03    0.11517E+01   -0.39775E+00 13864   0.308E+00    0.177E+01
DAV:  17    -0.350193994381E+03    0.94469E+00   -0.13722E+00 14184   0.182E+00    0.139E+01
DAV:  18    -0.349507911547E+03    0.68608E+00   -0.13166E+00 13400   0.184E+00    0.118E+01
DAV:  19    -0.349507074904E+03    0.83664E-03   -0.21107E-01 13504   0.102E+00    0.108E+01
DAV:  20    -0.349358885496E+03    0.14819E+00   -0.13390E-01 13464   0.885E-01    0.899E+00
DAV:  21    -0.349417478274E+03   -0.58593E-01   -0.94759E-01 13480   0.250E+00    0.116E+01
DAV:  22    -0.349514668730E+03   -0.97190E-01   -0.28745E-01 13984   0.116E+00    0.126E+01
DAV:  23    -0.349391327551E+03    0.12334E+00   -0.28076E-01 12992   0.126E+00    0.951E+00
DAV:  24    -0.349099279669E+03    0.29205E+00   -0.14743E+00 13104   0.224E+00    0.631E+00
DAV:  25    -0.349125209579E+03   -0.25930E-01   -0.12864E-01 13600   0.875E-01    0.594E+00
DAV:  26    -0.349071550937E+03    0.53659E-01   -0.15839E-01 13600   0.101E+00    0.516E+00
DAV:  27    -0.348958949167E+03    0.11260E+00   -0.23885E-01 12976   0.107E+00    0.415E+00
DAV:  28    -0.348956064849E+03    0.28843E-02   -0.74642E-02 14000   0.744E-01    0.341E+00
DAV:  29    -0.348955441833E+03    0.62302E-03   -0.79245E-03 14080   0.224E-01    0.343E+00
DAV:  30    -0.348955265931E+03    0.17590E-03   -0.43477E-03 13592   0.164E-01    0.348E+00
DAV:  31    -0.348957519752E+03   -0.22538E-02   -0.17197E-02 13360   0.329E-01    0.351E+00
DAV:  32    -0.348965578701E+03   -0.80589E-02   -0.74266E-03 14136   0.208E-01    0.372E+00
DAV:  33    -0.348942468547E+03    0.23110E-01   -0.28207E-02 12864   0.399E-01    0.375E+00
DAV:  34    -0.348947306885E+03   -0.48383E-02   -0.34042E-02 12368   0.611E-01    0.471E+00
DAV:  35    -0.348941190398E+03    0.61165E-02   -0.92323E-03 14480   0.295E-01    0.473E+00
DAV:  36    -0.348937572942E+03    0.36175E-02   -0.13131E-03 14088   0.921E-02    0.454E+00
DAV:  37    -0.348914029420E+03    0.23544E-01   -0.17172E-02 13992   0.400E-01    0.359E+00
DAV:  38    -0.348902684077E+03    0.11345E-01   -0.45171E-02 13296   0.718E-01    0.319E+00
DAV:  39    -0.348903408547E+03   -0.72447E-03   -0.76864E-03 13192   0.223E-01    0.323E+00
DAV:  40    -0.348898811378E+03    0.45972E-02   -0.24972E-03 13280   0.137E-01    0.276E+00
DAV:  41    -0.348895309916E+03    0.35015E-02   -0.55217E-03 12552   0.226E-01    0.202E+00
DAV:  42    -0.348893047463E+03    0.22625E-02   -0.10207E-02 12824   0.319E-01    0.134E+00
DAV:  43    -0.348892457533E+03    0.58993E-03   -0.49715E-03 13896   0.201E-01    0.128E+00
DAV:  44    -0.348892633578E+03   -0.17604E-03   -0.74975E-04 13960   0.653E-02    0.130E+00
DAV:  45    -0.348892210839E+03    0.42274E-03   -0.35655E-04 13104   0.368E-02    0.120E+00
DAV:  46    -0.348890856476E+03    0.13544E-02   -0.64380E-03 13784   0.293E-01    0.104E+00
DAV:  47    -0.348891081887E+03   -0.22541E-03   -0.37673E-03 14008   0.193E-01    0.103E+00
DAV:  48    -0.348891138434E+03   -0.56546E-04   -0.40895E-04 13248   0.547E-02    0.110E+00
DAV:  49    -0.348891101261E+03    0.37173E-04   -0.17729E-05  9824   0.123E-02    0.108E+00
DAV:  50    -0.348891243352E+03   -0.14209E-03   -0.20237E-05  8552   0.171E-02    0.110E+00
DAV:  51    -0.348890844853E+03    0.39850E-03   -0.10668E-04 11976   0.508E-02    0.101E+00
DAV:  52    -0.348890767957E+03    0.76895E-04   -0.13148E-03 12640   0.844E-02    0.129E+00
DAV:  53    -0.348890789390E+03   -0.21433E-04   -0.20517E-04 13400   0.468E-02    0.131E+00
DAV:  54    -0.348890660283E+03    0.12911E-03   -0.83761E-04 12312   0.998E-02    0.125E+00
DAV:  55    -0.348890661971E+03   -0.16887E-05   -0.39861E-04 14232   0.682E-02    0.123E+00
DAV:  56    -0.348890725916E+03   -0.63944E-04   -0.48331E-05 12920   0.195E-02    0.125E+00
DAV:  57    -0.348891107835E+03   -0.38192E-03   -0.26456E-04 12616   0.703E-02    0.143E+00
DAV:  58    -0.348891238654E+03   -0.13082E-03   -0.11269E-04 13480   0.333E-02    0.145E+00
DAV:  59    -0.348891167032E+03    0.71623E-04   -0.30661E-05 10488   0.246E-02    0.141E+00
DAV:  60    -0.348891011258E+03    0.15577E-03   -0.34650E-05 11192   0.237E-02    0.134E+00
DAV:  61    -0.348890620510E+03    0.39075E-03   -0.12090E-04 13472   0.524E-02    0.118E+00
DAV:  62    -0.348889938365E+03    0.68214E-03   -0.59787E-04 13800   0.112E-01    0.815E-01
DAV:  63    -0.348889768800E+03    0.16957E-03   -0.23321E-04 13696   0.498E-02    0.668E-01
DAV:  64    -0.348889646779E+03    0.12202E-03   -0.54023E-05 12184   0.321E-02    0.567E-01
DAV:  65    -0.348889455434E+03    0.19134E-03   -0.21595E-04 13848   0.619E-02    0.351E-01
DAV:  66    -0.348889361360E+03    0.94074E-04   -0.21954E-04 14144   0.588E-02    0.149E-01
DAV:  67    -0.348889336793E+03    0.24567E-04   -0.11599E-04 13520   0.461E-02    0.547E-02
DAV:  68    -0.348889340765E+03   -0.39724E-05   -0.29364E-05 10136   0.145E-02
   1 F= -.34888934E+03 E0= -.34883110E+03  d E =-.116488E+00
```

This is critic2's table, with the atoms in order of atomic number. Volumes are in bohr³, each of 0.14818 Å³. The last column has the valence electrons in each basin, and the columns cp, ncp and mult, which label the sites, aren't used. Nor are Pop and Lap, the sums of the whole density and its Laplacian, which the cusps spoil.

```
* Integrated atomic properties
# Integrable properties 1 to 4
# Id   cp   ncp   Name  Z   mult     Volume            Pop             Lap          electrons
  1    1    1      Al   13  --   2.60497378E+02  1.51504216E+01  2.60716684E-02  5.15762118E+00
  2    2    2      Al   13  --   2.73992086E+02  1.52303061E+01 -5.70376068E-01  5.12933024E+00
  3    3    3      Al   13  --   2.59236368E+02  1.50247622E+01  2.44172112E-01  5.13649761E+00
  4    4    4      Al   13  --   2.63801600E+02  1.51741354E+01 -1.87748593E-01  5.20654455E+00
  5    5    5      Sr   38  --   2.42939409E+02  3.63022798E+01  1.62103770E-01  9.38624162E+00
  6    6    6      Sr   38  --   1.93820755E+02  3.64054639E+01  1.61526823E-01  9.09816367E+00
  7    7    7      Sr   38  --   2.24010025E+02  3.59082840E+01 -2.99780547E-02  9.31363152E+00
  8    8    8      Y    39  --   2.20359895E+02  3.80242453E+01  4.57810379E-01  1.08277660E+01
  9    9    9      Y    39  --   1.88571714E+02  3.72017551E+01 -3.92132114E-01  1.05042049E+01
  10   10   10     Y    39  --   2.81558168E+02  3.80917786E+01  1.11507865E-02  1.10686390E+01
  11   11   11     Y    39  --   1.65118128E+02  3.76570506E+01  2.75681811E-02  1.02971276E+01
  12   12   12     Y    39  --   2.92561934E+02  3.78763214E+01 -1.84675434E-01  1.10506355E+01
  13   13   13     Y    39  --   1.74031179E+02  3.97278912E+01  1.16380926E-01  1.01870112E+01
  14   14   14     Y    39  --   1.78087331E+02  3.70166692E+01 -3.08336914E-02  1.04123127E+01
  15   15   15     Y    39  --   1.62451243E+02  3.67963244E+01  1.63717853E-01  1.02396804E+01
  16   16   16     Y    39  --   1.71543181E+02  3.99699504E+01  3.47773596E-03  1.01708461E+01
  17   17   17     Y    39  --   1.44961912E+02  3.68745868E+01  1.94002824E-01  9.81378281E+00
  18   18   18     Y    39  --   1.89374209E+02  3.75966195E+01 -9.70503586E-02  1.05247755E+01
  19   19   19     Y    39  --   1.79501723E+02  3.72664606E+01  1.50527118E-01  1.05343013E+01
  20   20   20     Y    39  --   1.46925278E+02  3.62896796E+01  2.73773989E-02  9.83229014E+00
  21    --   --    ??   --  --   1.27132638E+01  1.96239954E-01 -1.87470668E-02  1.96240082E-01
  22    --   --    ??   --  --   1.46462168E+01  2.40889276E-01 -3.29684283E-02  2.40845728E-01
  23    --   --    ??   --  --   1.54713441E+01  2.53891974E-01 -2.39129779E-02  2.53947633E-01
  24    --   --    ??   --  --   1.38097239E+01  2.25622703E-01 -1.02124984E-01  2.25637146E-01
  25    --   --    ??   --  --   1.18244083E+01  1.91885849E-01 -7.53398041E-02  1.91925802E-01
------------------------------------------------------------------------------------------------
  Sum                            4.28180847E+03  6.60693515E+02 -7.38015205E-12  1.85000000E+02
```

critic2 took 10.0 s, reading the grids included, with 16 threads (AMD EPYC).

The basins hold 185.000 of the cell's 185 valence electrons, and fill 634.50 of its 634.50 Å³. An atom's charge is the valence count that the calculation gives it, less the electrons N in its basin. Its radius is that of a sphere of the basin's volume.

| Site | Atoms | Fractional position | Valence | N | Charge (e) | Volume (Å³) | Radius (Å) |
| --- | --- | --- | --- | --- | --- | --- | --- |
| Sr1 | 1 | 0.583 0.166 0.765 | 10 | 9.386 | +0.614 | 36.00 | 2.05 |
| Sr2 | 1 | 0.859 0.717 0.848 | 10 | 9.098 | +0.902 | 28.72 | 1.90 |
| Sr3 | 1 | 0.311 0.622 0.694 | 10 | 9.314 | +0.686 | 33.19 | 1.99 |
| Y1 | 1 | 0.752 0.505 0.575 | 11 | 10.828 | +0.172 | 32.65 | 1.98 |
| Y2 | 1 | 0.232 0.464 0.341 | 11 | 10.504 | +0.496 | 27.94 | 1.88 |
| Y3 | 1 | 0.123 0.246 0.901 | 11 | 11.069 | -0.069 | 41.72 | 2.15 |
| Y4 | 1 | 0.014 0.029 0.160 | 11 | 10.297 | +0.703 | 24.47 | 1.80 |
| Y5 | 1 | 0.027 0.054 0.620 | 11 | 11.051 | -0.051 | 43.35 | 2.18 |
| Y6 | 1 | 0.505 0.009 0.384 | 11 | 10.187 | +0.813 | 25.79 | 1.83 |
| Y7 | 1 | 0.793 0.587 0.978 | 11 | 10.412 | +0.588 | 26.39 | 1.85 |
| Y8 | 1 | 0.351 0.701 0.081 | 11 | 10.240 | +0.760 | 24.07 | 1.79 |
| Y9 | 1 | 0.817 0.634 0.451 | 11 | 10.171 | +0.829 | 25.42 | 1.82 |
| Y10 | 1 | 0.077 0.154 0.034 | 11 | 9.814 | +1.186 | 21.48 | 1.72 |
| Y11 | 1 | 0.093 0.186 0.495 | 11 | 10.525 | +0.475 | 28.06 | 1.89 |
| Y12 | 1 | 0.570 0.140 0.262 | 11 | 10.534 | +0.466 | 26.60 | 1.85 |
| Y13 | 1 | 0.290 0.581 0.210 | 11 | 9.832 | +1.168 | 21.77 | 1.73 |
| Al1 | 1 | 0.684 0.368 0.122 | 3 | 5.158 | -2.158 | 38.60 | 2.10 |
| Al2 | 1 | 0.471 0.941 0.950 | 3 | 5.129 | -2.129 | 40.60 | 2.13 |
| Al3 | 1 | 0.895 0.790 0.296 | 3 | 5.136 | -2.136 | 38.41 | 2.09 |
| Al4 | 1 | 0.424 0.849 0.536 | 3 | 5.207 | -2.207 | 39.09 | 2.11 |

The density also has 5 maxima away from the nuclei, whose 1.11 electrons a cell belong to no atom here. The largest holds 0.25.

For an error bar the charges were found again in r²SCAN with lighter settings: 500 eV, a 6×4×1 mesh, a grid of 54×96×384 points and no rVV10.

```
* Integrated atomic properties
# Integrable properties 1 to 4
# Id   cp   ncp   Name  Z   mult     Volume            Pop             Lap          electrons
  1    1    1      Al   13  --   2.60238166E+02  1.50966344E+01 -7.11893838E-01  5.15778124E+00
  2    2    2      Al   13  --   2.74261279E+02  1.48819463E+01  5.52724552E-01  5.13376816E+00
  3    3    3      Al   13  --   2.58709990E+02  1.50850283E+01  4.03542707E-02  5.12921382E+00
  4    4    4      Al   13  --   2.63386139E+02  1.52128470E+01  5.91652180E+00  5.20583695E+00
  5    5    5      Sr   38  --   2.44299824E+02  3.60359654E+01 -8.65269413E-02  9.39592144E+00
  6    6    6      Sr   38  --   1.91847710E+02  3.54846761E+01  1.44269727E-01  9.08229871E+00
  7    7    7      Sr   38  --   2.23721598E+02  3.59174955E+01 -2.61382634E-01  9.31232495E+00
  8    8    8      Y    39  --   2.19056601E+02  3.72803450E+01 -2.67654261E-01  1.08115406E+01
  9    9    9      Y    39  --   1.88346087E+02  3.69988824E+01  1.23114414E-01  1.05021961E+01
  10   10   10     Y    39  --   2.83189264E+02  3.79285155E+01 -7.88910523E-02  1.10860641E+01
  11   11   11     Y    39  --   1.65491358E+02  3.68789599E+01 -3.30985615E-02  1.03012540E+01
  12   12   12     Y    39  --   2.94681700E+02  3.79601274E+01  5.64791973E-01  1.10747938E+01
  13   13   13     Y    39  --   1.76113930E+02  3.68041420E+01  1.92777759E-01  1.02153769E+01
  14   14   14     Y    39  --   1.78256868E+02  3.70028545E+01  5.51770466E-01  1.04168850E+01
  15   15   15     Y    39  --   1.63919809E+02  3.74618423E+01  8.05718186E-02  1.02612879E+01
  16   16   16     Y    39  --   1.73287051E+02  4.04085836E+01 -1.84437455E+00  1.01929208E+01
  17   17   17     Y    39  --   1.45474441E+02  3.92651197E+01 -5.26758199E-01  9.82199610E+00
  18   18   18     Y    39  --   1.88415828E+02  5.62648912E+01 -4.76350199E+00  1.05116102E+01
  19   19   19     Y    39  --   1.79510208E+02  3.69072124E+01 -1.29324003E-01  1.05360694E+01
  20   20   20     Y    39  --   1.47689759E+02  3.63880482E+01 -1.36185579E-01  9.84408767E+00
  21    --   --    ??   --  --   1.11996862E+01  1.74761003E-01  3.62615885E-01  1.74922912E-01
  22    --   --    ??   --  --   1.32989582E+01  2.19467346E-01  1.81585389E-01  2.19451729E-01
  23    --   --    ??   --  --   1.39314780E+01  2.29457583E-01  1.92970039E-01  2.29463264E-01
  24    --   --    ??   --  --   1.22611454E+01  2.00682716E-01  6.72712985E-02  2.00630230E-01
  25    --   --    ??   --  --   1.12195943E+01  1.82289945E-01 -1.31747780E-01  1.82304086E-01
------------------------------------------------------------------------------------------------
  Sum                            4.28180847E+03  6.76270776E+02 -3.30349637E-12  1.85000000E+02
```

critic2 took 9.9 s, reading the grids included, with 16 threads (Intel(R) Xeon(R) Processor @ 2.80GHz).

The error bar is the size of the change in each element's mean. It covers the settings, but neither the functional nor the choice of how to divide space.

| Element | First run (e) | Lighter settings (e) | ± |
| --- | --- | --- | --- |
| Sr | +0.734 | +0.737 | 0.003 |
| Y | +0.580 | +0.571 | 0.009 |
| Al | -2.157 | -2.157 | 0.001 |

Hirshfeld's rule divides space otherwise. It shares the density at each point among the atoms in proportion to their free, neutral densities, and usually gives smaller charges. Here it was applied to the smooth valence density of the first run.

```
* Integrated atomic properties
# Integrable properties 1 to 4
# Id   cp   ncp   Name  Z   mult     Volume            Pop             Lap          electrons
  1    1    1      Al   13  --   1.42523804E+02  1.30901761E+01 -2.65102114E-01  3.14658105E+00
  2    2    2      Al   13  --   1.48660719E+02  1.32218841E+01 -2.83243175E-01  3.16890814E+00
  3    3    3      Al   13  --   1.42906157E+02  1.29840769E+01 -2.60960029E-01  3.14532110E+00
  4    4    4      Al   13  --   1.42577273E+02  1.30776720E+01 -2.54530273E-01  3.16058983E+00
  5    5    5      Sr   38  --   3.07671064E+02  3.68758085E+01  5.28973739E-02  9.95950171E+00
  6    6    6      Sr   38  --   2.76561890E+02  3.72714346E+01  1.09294472E-01  9.95737017E+00
  7    7    7      Sr   38  --   2.91794901E+02  3.65776062E+01  6.24784852E-02  9.98239386E+00
  8    8    8      Y    39  --   2.22023419E+02  3.82080564E+01  4.08569817E-02  1.09988779E+01
  9    9    9      Y    39  --   2.14577461E+02  3.76812707E+01  5.55097078E-02  1.09705189E+01
  10   10   10     Y    39  --   2.39795977E+02  3.80025609E+01  1.32624086E-02  1.09657347E+01
  11   11   11     Y    39  --   2.05202086E+02  3.83533881E+01  6.74245160E-02  1.09790241E+01
  12   12   12     Y    39  --   2.51766032E+02  3.77798662E+01  4.94711815E-03  1.09418288E+01
  13   13   13     Y    39  --   2.20898098E+02  4.04965672E+01  7.03333370E-02  1.09448768E+01
  14   14   14     Y    39  --   2.11039470E+02  3.76064193E+01  6.16039597E-02  1.09871583E+01
  15   15   15     Y    39  --   2.05559324E+02  3.75443690E+01  7.00073369E-02  1.09731007E+01
  16   16   16     Y    39  --   2.19336992E+02  4.07623800E+01  6.63779131E-02  1.09513422E+01
  17   17   17     Y    39  --   2.09260266E+02  3.79825054E+01  1.33809995E-01  1.08993900E+01
  18   18   18     Y    39  --   2.14204686E+02  3.80659643E+01  5.33134558E-02  1.09812447E+01
  19   19   19     Y    39  --   2.05078657E+02  3.77346546E+01  6.59768528E-02  1.09884501E+01
  20   20   20     Y    39  --   2.10370197E+02  3.73768548E+01  1.35741676E-01  1.08977868E+01
------------------------------------------------------------------------------------------------
  Sum                            4.28180847E+03  6.60693515E+02  1.57756586E-11  1.85000000E+02
```

critic2 took 19.4 s, reading the grids included, with 16 threads (AMD EPYC).

| Element | Valence | Mean N | Hirshfeld charge (e) | Bader charge (e) |
| --- | --- | --- | --- | --- |
| Sr | 10 | 9.966 | +0.034 | +0.734 |
| Y | 11 | 10.960 | +0.040 | +0.580 |
| Al | 3 | 3.155 | -0.155 | -2.157 |

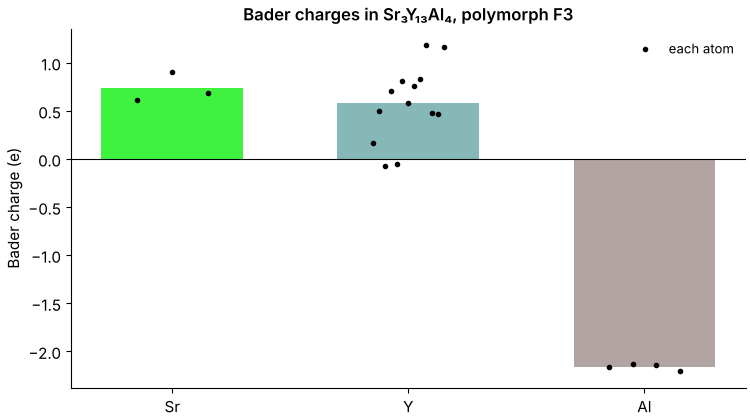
Ordering F3-1 (Cm). The Bader charge of each atom (dots) and each element's mean (bars).

Neighbours are pairs with no third atom in the sphere that they span, and within 1.2 times either atom's nearest distance, with each distance scaled by the two covalent radii. A contact with under a fifth of the density of the densest one between the same elements is left out, as is one whose line dips twice. Along each pair's straight line the density of all electrons was interpolated, and its least value found. That lies close to the bond critical point of an unbent bond. It is low where closed shells touch, and higher where electrons are shared. Its place divides the distance into two radii.

| Pair | Distance (Å) | In the cell | Least density (e/Å³) | First radius (Å) | Second radius (Å) |
| --- | --- | --- | --- | --- | --- |
| Y3–Al2 | 3.074 | 2 | 0.160 | 1.51 | 1.57 |
| Y7–Al2 | 3.079 | 2 | 0.151 | 1.51 | 1.57 |
| Y8–Al1 | 3.092 | 2 | 0.149 | 1.52 | 1.58 |
| Y4–Al1 | 3.095 | 2 | 0.148 | 1.52 | 1.58 |
| Y2–Al3 | 3.108 | 2 | 0.146 | 1.52 | 1.59 |
| Y12–Al3 | 3.109 | 2 | 0.146 | 1.52 | 1.59 |
| Y5–Al4 | 3.119 | 2 | 0.152 | 1.50 | 1.62 |
| Y11–Al4 | 3.124 | 2 | 0.143 | 1.53 | 1.59 |
| Y1–Al4 | 3.128 | 2 | 0.145 | 1.53 | 1.60 |
| Y10–Al2 | 3.145 | 2 | 0.141 | 1.51 | 1.64 |
| Y9–Al4 | 3.167 | 2 | 0.139 | 1.52 | 1.65 |
| Y13–Al3 | 3.177 | 2 | 0.136 | 1.52 | 1.65 |
| Y10–Al1 | 3.213 | 2 | 0.135 | 1.54 | 1.67 |
| Y13–Al1 | 3.220 | 2 | 0.133 | 1.55 | 1.67 |
| Y6–Al3 | 3.229 | 2 | 0.134 | 1.52 | 1.71 |
| Y12–Y4 | 3.333 | 2 | 0.099 | 1.67 | 1.67 |
| Y7–Y8 | 3.359 | 2 | 0.097 | 1.68 | 1.68 |
| Y1–Y11 | 3.385 | 2 | 0.099 | 1.69 | 1.69 |
| Y4–Y8 | 3.389 | 2 | 0.097 | 1.69 | 1.69 |
| Y12–Y2 | 3.389 | 2 | 0.098 | 1.69 | 1.69 |
| Y3–Y7 | 3.425 | 2 | 0.099 | 1.71 | 1.71 |
| Y12–Y6 | 3.442 | 1 | 0.101 | 1.76 | 1.69 |
| Y1–Y9 | 3.491 | 1 | 0.106 | 1.78 | 1.71 |
| Y11–Y5 | 3.515 | 1 | 0.104 | 1.79 | 1.72 |
| Y10–Y4 | 3.529 | 1 | 0.095 | 1.73 | 1.80 |
| Y2–Y6 | 3.539 | 1 | 0.097 | 1.77 | 1.77 |
| Y1–Y5 | 3.570 | 1 | 0.091 | 1.78 | 1.78 |
| Y2–Y9 | 3.573 | 2 | 0.088 | 1.79 | 1.79 |
| Y10–Y8 | 3.580 | 1 | 0.092 | 1.75 | 1.83 |
| Y13–Y8 | 3.580 | 1 | 0.093 | 1.75 | 1.83 |
| Y11–Y9 | 3.584 | 1 | 0.096 | 1.79 | 1.79 |
| Y11–Y6 | 3.599 | 2 | 0.086 | 1.80 | 1.80 |
| Y6–Y9 | 3.620 | 2 | 0.094 | 1.81 | 1.81 |
| Y13–Y4 | 3.623 | 1 | 0.093 | 1.78 | 1.85 |
| Y13–Y2 | 3.643 | 1 | 0.093 | 1.79 | 1.86 |
| Y10–Y3 | 3.655 | 1 | 0.096 | 1.79 | 1.86 |
| Y11–Y9 | 3.681 | 2 | 0.089 | 1.84 | 1.84 |
| Y12–Y13 | 3.682 | 1 | 0.092 | 1.88 | 1.80 |
| Y1–Y5 | 3.704 | 2 | 0.097 | 1.81 | 1.89 |
| Y2–Y6 | 3.708 | 2 | 0.090 | 1.85 | 1.85 |
| Y10–Y7 | 3.734 | 2 | 0.093 | 1.87 | 1.87 |
| Y12–Y13 | 3.734 | 2 | 0.093 | 1.87 | 1.87 |
| Y10–Y8 | 3.745 | 2 | 0.092 | 1.87 | 1.87 |
| Y13–Y4 | 3.748 | 2 | 0.092 | 1.87 | 1.87 |
| Y10–Y7 | 3.756 | 1 | 0.092 | 1.80 | 1.95 |
| Y1–Y1 | 3.772 | 1 | 0.099 | 1.89 | 1.89 |
| Y2–Y2 | 3.772 | 1 | 0.102 | 1.89 | 1.89 |
| Y3–Y3 | 3.772 | 1 | 0.096 | 1.89 | 1.89 |
| Y4–Y4 | 3.772 | 1 | 0.107 | 1.89 | 1.89 |
| Y5–Y5 | 3.772 | 1 | 0.075 | 1.89 | 1.89 |
| Y6–Y6 | 3.772 | 1 | 0.086 | 1.89 | 1.89 |
| Y7–Y7 | 3.772 | 1 | 0.110 | 1.89 | 1.89 |
| Y8–Y8 | 3.772 | 1 | 0.106 | 1.89 | 1.89 |
| Y9–Y9 | 3.772 | 1 | 0.090 | 1.89 | 1.89 |
| Y10–Y10 | 3.772 | 1 | 0.073 | 1.89 | 1.89 |
| Y11–Y11 | 3.772 | 1 | 0.101 | 1.89 | 1.89 |
| Y12–Y12 | 3.772 | 1 | 0.107 | 1.89 | 1.89 |
| Y13–Y13 | 3.772 | 1 | 0.073 | 1.89 | 1.89 |
| Y6–Y9 | 4.189 | 1 | 0.082 | 2.09 | 2.09 |
| Sr2–Al2 | 3.504 | 2 | 0.092 | 1.61 | 1.89 |
| Sr2–Y3 | 3.515 | 1 | 0.063 | 1.72 | 1.79 |
| Sr2–Y7 | 3.660 | 1 | 0.065 | 1.76 | 1.90 |
| Sr3–Y1 | 3.708 | 2 | 0.068 | 1.78 | 1.93 |
| Sr2–Y3 | 3.895 | 2 | 0.071 | 1.83 | 2.06 |
| Sr3–Y5 | 3.946 | 1 | 0.061 | 1.85 | 2.09 |
| Sr3–Y5 | 3.988 | 2 | 0.066 | 1.83 | 2.15 |
| Sr1–Y3 | 4.068 | 2 | 0.061 | 1.83 | 2.24 |
| Sr1–Y5 | 4.309 | 2 | 0.056 | 1.90 | 2.41 |
| Sr1–Sr1 | 3.772 | 1 | 0.048 | 1.89 | 1.89 |
| Sr2–Sr2 | 3.772 | 1 | 0.039 | 1.89 | 1.89 |
| Sr3–Sr3 | 3.772 | 1 | 0.052 | 1.89 | 1.89 |
| Sr1–Sr3 | 3.779 | 1 | 0.042 | 1.89 | 1.89 |
| Sr1–Sr2 | 3.957 | 1 | 0.046 | 1.98 | 1.98 |
| Sr1–Sr3 | 4.051 | 2 | 0.044 | 2.03 | 2.03 |
| Sr1–Sr2 | 4.190 | 2 | 0.051 | 2.05 | 2.14 |
| Sr2–Sr3 | 4.499 | 2 | 0.046 | 2.07 | 2.43 |

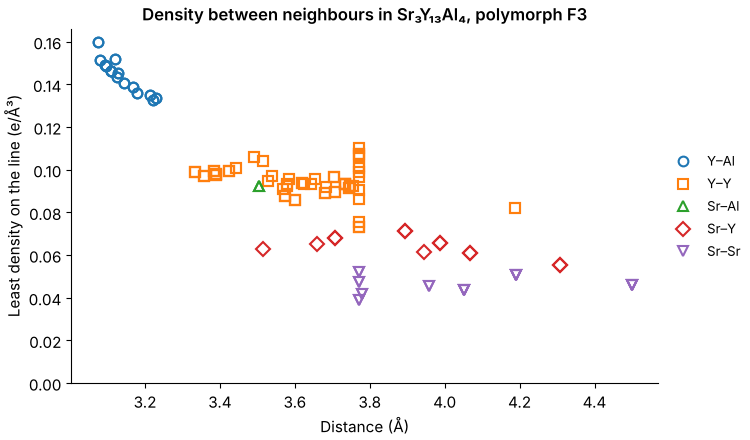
Ordering F3-1 (Cm). The least electron density on the straight line between each pair of neighbours, against their distance.

This is the density in e/Å³ along the densest contact of each pair of elements, against the share of the way from the first atom to the second.

| Share | Y–Al, 3.07 Å | Y–Y, 3.77 Å | Sr–Al, 3.50 Å | Sr–Y, 3.90 Å | Sr–Sr, 3.77 Å |
| --- | --- | --- | --- | --- | --- |
| 0.15 | 6.65 | 4.01 | 4.35 | 3.38 | 3.64 |
| 0.20 | 3.31 | 1.85 | 2.19 | 1.59 | 1.76 |
| 0.25 | 1.72 | 0.727 | 1.02 | 0.642 | 0.742 |
| 0.30 | 0.805 | 0.298 | 0.441 | 0.253 | 0.293 |
| 0.35 | 0.388 | 0.16 | 0.199 | 0.12 | 0.128 |
| 0.40 | 0.223 | 0.121 | 0.114 | 0.0803 | 0.0725 |
| 0.45 | 0.169 | 0.112 | 0.093 | 0.0718 | 0.0558 |
| 0.50 | 0.161 | 0.11 | 0.0969 | 0.0724 | 0.0522 |
| 0.55 | 0.171 | 0.112 | 0.112 | 0.0765 | 0.0558 |
| 0.60 | 0.188 | 0.121 | 0.135 | 0.087 | 0.0725 |
| 0.65 | 0.21 | 0.16 | 0.163 | 0.121 | 0.128 |
| 0.70 | 0.237 | 0.298 | 0.193 | 0.239 | 0.293 |
| 0.75 | 0.324 | 0.727 | 0.237 | 0.617 | 0.742 |
| 0.80 | 0.819 | 1.85 | 0.434 | 1.66 | 1.76 |
| 0.85 | 3.65 | 4.01 | 1.88 | 3.77 | 3.64 |

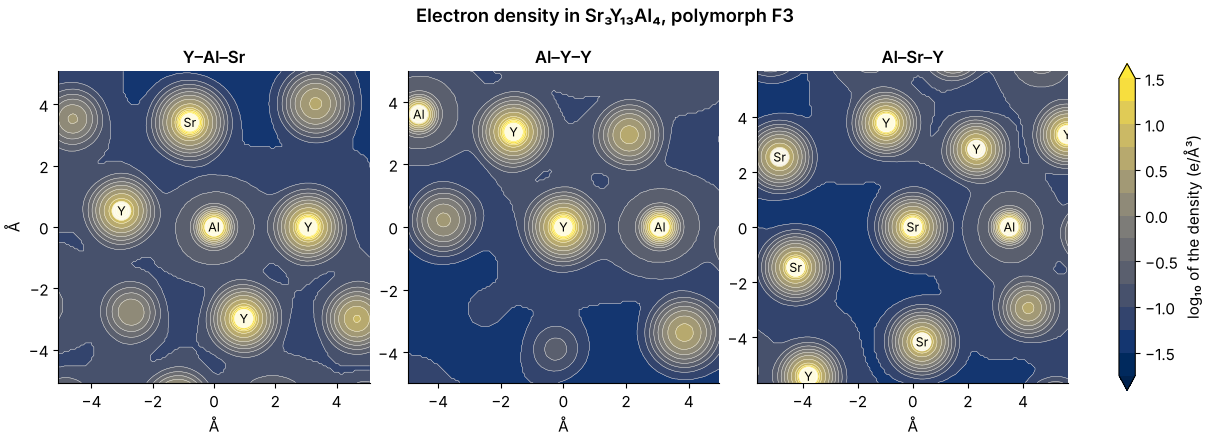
Ordering F3-1 (Cm). The density of all electrons in planes through Y–Al–Sr, Al–Y–Y and Al–Sr–Y, with contours a quarter of a decade apart. Atoms within 0.35 Å of a plane are labelled.

The electron localisation function, ELF, is near 1 where electrons pair, 0.5 in a uniform gas, and near 0 between closed shells. It was found from the smooth valence orbitals on a grid of 24×40×160 points, so it is only qualitative near a nucleus, and means nothing inside the cores. These are its values along the same lines.

| Share | Y–Al | Y–Y | Sr–Al | Sr–Y | Sr–Sr |
| --- | --- | --- | --- | --- | --- |
| 0.25 | 0.64 | 0.49 | 0.83 | 0.73 | 0.78 |
| 0.30 | 0.50 | 0.23 | 0.58 | 0.34 | 0.44 |
| 0.35 | 0.28 | 0.11 | 0.21 | 0.10 | 0.13 |
| 0.40 | 0.14 | 0.17 | 0.08 | 0.09 | 0.06 |
| 0.45 | 0.14 | 0.33 | 0.11 | 0.21 | 0.07 |
| 0.50 | 0.29 | 0.40 | 0.30 | 0.33 | 0.10 |
| 0.55 | 0.50 | 0.33 | 0.54 | 0.27 | 0.07 |
| 0.60 | 0.63 | 0.17 | 0.67 | 0.13 | 0.06 |
| 0.65 | 0.68 | 0.11 | 0.73 | 0.09 | 0.13 |
| 0.70 | 0.65 | 0.23 | 0.73 | 0.21 | 0.44 |
| 0.75 | 0.53 | 0.49 | 0.66 | 0.48 | 0.78 |

| Pair | Mean ELF where the density is least |
| --- | --- |
| Y–Al | 0.22 |
| Y–Y | 0.23 |
| Sr–Al | 0.14 |
| Sr–Y | 0.21 |
| Sr–Sr | 0.20 |

Only the outer shell of Al counts in this ELF, which raises it beside that element even where a bond is ionic. A high value there doesn't show covalent bonding.

Its maxima above 0.6 that lie over 0.45 Å from every nucleus mark bonding pairs, lone pairs, or the closed outer shell of an anion or a cation. One this close to a heavy atom can lie inside its core. In a void with almost no density the function is unreliable. This is the highest beside each site.

| Nearest site | ELF | Fractional position | Distance (Å) | Next nearest | Its distance (Å) |
| --- | --- | --- | --- | --- | --- |
| Sr2 | 0.89 | 0.708 0.675 0.831 | 0.69 | Sr1 | 3.57 |
| Sr1 | 0.89 | 0.583 0.125 0.788 | 0.68 | Y3 | 3.54 |
| Sr3 | 0.89 | 0.292 0.625 0.669 | 0.69 | Y1 | 3.12 |
| Y5 | 0.85 | 0.167 0.325 0.581 | 2.08 | Y1 | 2.20 |
| Y11 | 0.83 | 0.667 0.350 0.494 | 2.13 | Y9 | 2.21 |
| Y13 | 0.83 | 0.125 0.275 0.238 | 2.13 | Y12 | 2.15 |
| Y7 | 0.83 | 0.208 0.450 0.000 | 2.12 | Y10 | 2.15 |
| Al3 | 0.82 | 0.792 0.600 0.281 | 1.23 | Y2 | 2.64 |
| Al2 | 0.82 | 0.417 0.875 0.994 | 1.29 | Y7 | 2.57 |
| Y6 | 0.82 | 0.625 0.275 0.344 | 2.08 | Y2 | 2.20 |
| Y4 | 0.82 | 0.458 0.875 0.175 | 2.11 | Y13 | 2.16 |
| Y8 | 0.81 | 0.917 0.850 0.069 | 2.12 | Y10 | 2.21 |
| Al4 | 0.80 | 0.542 0.050 0.550 | 1.30 | Y11 | 2.54 |
| Al1 | 0.80 | 0.792 0.575 0.138 | 1.34 | Y8 | 2.57 |
| Y2 | 0.78 | 0.333 0.675 0.406 | 2.09 | Y6 | 2.24 |
| Y12 | 0.74 | 0.542 0.075 0.269 | 0.46 | Al3 | 2.74 |
| Y10 | 0.73 | 0.208 0.150 0.031 | 0.51 | Al2 | 2.81 |
| Y9 | 0.73 | 0.792 0.575 0.438 | 0.50 | Y2 | 3.21 |
| Y3 | 0.64 | 0.042 0.075 0.819 | 2.35 | Sr2 | 2.45 |

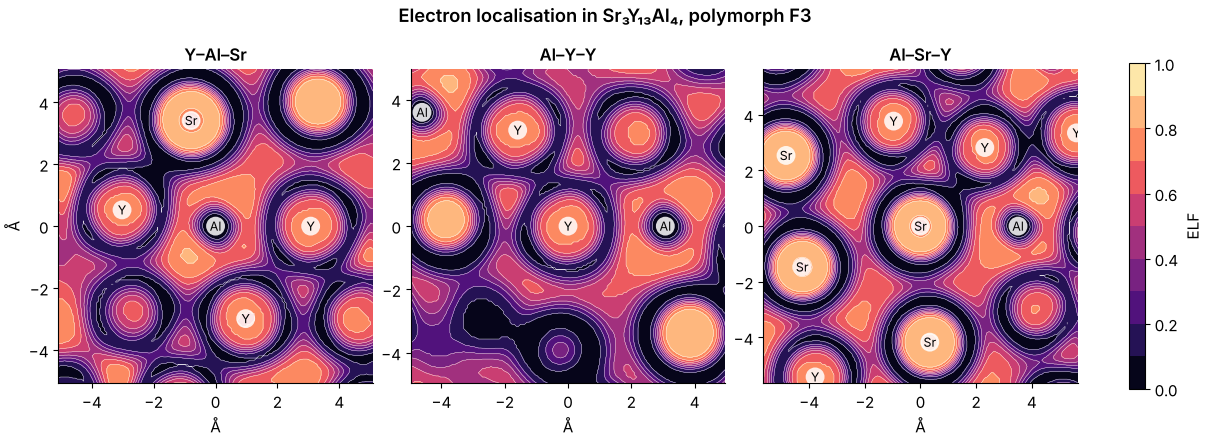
Ordering F3-1 (Cm). The electron localisation function of the valence electrons in planes through Y–Al–Sr, Al–Y–Y and Al–Sr–Y. Atoms within 0.35 Å of a plane are labelled, and values inside their cores mean nothing. Any specks or ragged edges where the density is low are numerical noise.

VASP averages an electron's electrostatic energy in the smooth density over a small sphere round each nucleus. Between atoms of one element, a lower energy tends to bind the core electrons more tightly. It isn't a core level, which also feels exchange and correlation, and the true shape of the atom's own shells inside its sphere. So calculated core levels can split by more or less. These are VASP's values in eV, with the atoms in order of atomic number.

```
 average (electrostatic) potential at core
       1 -79.2449       2 -79.2047       3 -79.2880       4 -79.3099       5 -63.6496
       6 -63.2255       7 -63.3814       8 -41.3883       9 -41.3768      10 -41.6765
      11 -41.2383      12 -41.8932      13 -41.5447      14 -41.2511      15 -41.2654
      16 -41.4944      17 -41.5085      18 -41.3389      19 -41.2147      20 -41.5145
```

| Site | Energy at the core (eV) | Below the element's mean (eV) | Madelung potential of the Bader charges (V) |
| --- | --- | --- | --- |
| Sr1 | -63.650 | +0.23 | +7.99 |
| Sr2 | -63.225 | -0.19 | +1.58 |
| Sr3 | -63.381 | -0.04 | +3.94 |
| Y1 | -41.388 | -0.05 | -6.98 |
| Y2 | -41.377 | -0.06 | -5.65 |
| Y3 | -41.676 | +0.24 | +2.04 |
| Y4 | -41.238 | -0.20 | -6.15 |
| Y5 | -41.893 | +0.45 | -2.88 |
| Y6 | -41.545 | +0.11 | -7.45 |
| Y7 | -41.251 | -0.19 | -4.88 |
| Y8 | -41.265 | -0.17 | -5.82 |
| Y9 | -41.494 | +0.06 | -9.27 |
| Y10 | -41.508 | +0.07 | -10.90 |
| Y11 | -41.339 | -0.10 | -8.90 |
| Y12 | -41.215 | -0.22 | -6.05 |
| Y13 | -41.514 | +0.08 | -11.92 |
| Al1 | -79.245 | -0.02 | +13.06 |
| Al2 | -79.205 | -0.06 | +13.06 |
| Al3 | -79.288 | +0.03 | +10.58 |
| Al4 | -79.310 | +0.05 | +6.25 |

The Madelung potentials are Ewald sums over point charges at the other nuclei. A higher one binds electrons more tightly, but it leaves out the atom's own charge and the shapes of its neighbours, so it need not follow small shifts. Their energy, E = ½ Σ qV, is -3.63 eV per atom with the Bader charges.

### Ordering F3-3 (Cm)

The cell has 60 atoms, and these vectors in Å, which fix the axes x, y and z and all fractional coordinates: a₁ = (6.3394, -5.6354, 0.0000); a₂ = (6.3394, 5.6354, 0.0000); a₃ = (-2.3513, 0.0000, 26.6934). The density is that of r²SCAN+rVV10 in VASP at 600 eV, on a 4×4×2 mesh of k-points, and is tabulated on a grid of 144×144×450 points.

```
       N       E                     dE             d eps       ncg     rms          rms(c)
DAV:   1    -0.270986437790E+04   -0.27099E+04   -0.11015E+04 14024   0.981E+01    0.190E+02
DAV:   2    -0.926152677797E+04   -0.65517E+04   -0.14052E+05 15744   0.236E+02    0.601E+02
DAV:   3    -0.159992339575E+04    0.76616E+04   -0.16859E+04 12872   0.190E+02    0.193E+02
DAV:   4    -0.102000978170E+04    0.57991E+03   -0.10085E+04 14576   0.122E+02    0.122E+02
DAV:   5    -0.108749730261E+04   -0.67488E+02   -0.22854E+03 13224   0.515E+01    0.107E+02
DAV:   6    -0.112668052424E+04   -0.39183E+02   -0.53976E+02 14256   0.234E+01    0.131E+02
DAV:   7    -0.108394135934E+04    0.42739E+02   -0.16890E+02 13544   0.131E+01    0.109E+02
DAV:   8    -0.109534051851E+04   -0.11399E+02   -0.47083E+01 12832   0.596E+00    0.111E+02
DAV:   9    -0.109746172138E+04   -0.21212E+01   -0.63282E+00 12952   0.227E+00    0.115E+02
DAV:  10    -0.109441530660E+04    0.30464E+01   -0.16812E+00 11464   0.146E+00    0.111E+02
DAV:  11    -0.108668461466E+04    0.77307E+01   -0.73959E+00 12456   0.288E+00    0.999E+01
DAV:  12    -0.107457179850E+04    0.12113E+02   -0.14052E+01 12200   0.471E+00    0.794E+01
DAV:  13    -0.106397715027E+04    0.10595E+02   -0.11652E+01 12864   0.399E+00    0.617E+01
DAV:  14    -0.106055460095E+04    0.34225E+01   -0.47479E+00 12448   0.274E+00    0.559E+01
DAV:  15    -0.106003262401E+04    0.52198E+00   -0.17012E+00 11672   0.182E+00    0.532E+01
DAV:  16    -0.105711568858E+04    0.29169E+01   -0.19440E+00 11736   0.183E+00    0.401E+01
DAV:  17    -0.105475233205E+04    0.23634E+01   -0.96186E+00 12472   0.451E+00    0.354E+01
DAV:  18    -0.105277032407E+04    0.19820E+01   -0.30860E+00 12040   0.236E+00    0.288E+01
DAV:  19    -0.105221944642E+04    0.55088E+00   -0.50894E-01 12232   0.100E+00    0.262E+01
DAV:  20    -0.104914379233E+04    0.30757E+01   -0.36562E+00 11568   0.261E+00    0.214E+01
DAV:  21    -0.104839518506E+04    0.74861E+00   -0.24456E+00 11904   0.211E+00    0.201E+01
DAV:  22    -0.104843292785E+04   -0.37743E-01   -0.97596E-01 11816   0.182E+00    0.186E+01
DAV:  23    -0.104748405841E+04    0.94887E+00   -0.81061E-01 11016   0.147E+00    0.158E+01
DAV:  24    -0.104708402611E+04    0.40003E+00   -0.63894E-01 11960   0.118E+00    0.123E+01
DAV:  25    -0.104670538943E+04    0.37864E+00   -0.61509E-01 12128   0.116E+00    0.794E+00
DAV:  26    -0.104683862590E+04   -0.13324E+00   -0.61764E-01 13072   0.133E+00    0.836E+00
DAV:  27    -0.104677714627E+04    0.61480E-01   -0.10998E-01 11848   0.544E-01    0.751E+00
DAV:  28    -0.104659834330E+04    0.17880E+00   -0.16770E-01 11288   0.714E-01    0.493E+00
DAV:  29    -0.104652997412E+04    0.68369E-01   -0.12536E-01 11968   0.575E-01    0.327E+00
DAV:  30    -0.104651772626E+04    0.12248E-01   -0.18637E-01 11960   0.706E-01    0.402E+00
DAV:  31    -0.104650506464E+04    0.12662E-01   -0.50980E-02 11384   0.437E-01    0.217E+00
DAV:  32    -0.104649937364E+04    0.56910E-02   -0.21103E-02 12024   0.277E-01    0.194E+00
DAV:  33    -0.104649410384E+04    0.52698E-02   -0.12224E-02 12408   0.240E-01    0.127E+00
DAV:  34    -0.104649044553E+04    0.36583E-02   -0.16297E-02 11432   0.228E-01    0.133E+00
DAV:  35    -0.104648970240E+04    0.74313E-03   -0.64748E-03 12176   0.130E-01    0.731E-01
DAV:  36    -0.104648919549E+04    0.50691E-03   -0.33124E-03 12520   0.980E-02    0.655E-01
DAV:  37    -0.104648934263E+04   -0.14715E-03   -0.23679E-03 12016   0.100E-01    0.579E-01
DAV:  38    -0.104648887992E+04    0.46271E-03   -0.14108E-03 11856   0.759E-02    0.352E-01
DAV:  39    -0.104648910191E+04   -0.22199E-03   -0.98549E-04 12040   0.557E-02    0.430E-01
DAV:  40    -0.104648901965E+04    0.82255E-04   -0.21913E-04 11328   0.269E-02    0.318E-01
DAV:  41    -0.104648888344E+04    0.13621E-03   -0.16685E-04  9136   0.247E-02    0.210E-01
DAV:  42    -0.104648884231E+04    0.41131E-04   -0.14765E-04  9928   0.215E-02    0.129E-01
DAV:  43    -0.104648883703E+04    0.52807E-05   -0.47837E-05  7712   0.122E-02
   1 F= -.10464888E+04 E0= -.10463212E+04  d E =-.335365E+00
```

This is critic2's table, with the atoms in order of atomic number. Volumes are in bohr³, each of 0.14818 Å³. The last column has the valence electrons in each basin, and the columns cp, ncp and mult, which label the sites, aren't used. Nor are Pop and Lap, the sums of the whole density and its Laplacian, which the cusps spoil.

```
* Integrated atomic properties
# Integrable properties 1 to 4
# Id   cp   ncp   Name  Z   mult     Volume            Pop             Lap          electrons
  1    1    1      Al   13  --   2.60356443E+02  1.51697308E+01  8.51788371E-01  5.14289617E+00
  2    2    2      Al   13  --   2.72164188E+02  1.51552301E+01  9.13164563E-01  5.07777101E+00
  3    3    3      Al   13  --   2.58682224E+02  1.50126928E+01 -9.16012531E-02  5.12302245E+00
  4    4    4      Al   13  --   2.64051610E+02  1.50494522E+01 -1.63971092E-01  5.25142246E+00
  5    5    1      Al   13  --   2.60356443E+02  1.51697308E+01  8.51788370E-01  5.14289617E+00
  6    6    5      Al   13  --   2.67760552E+02  1.50735362E+01  5.50670839E-01  5.15392000E+00
  7    7    3      Al   13  --   2.58682224E+02  1.50126928E+01 -9.16012538E-02  5.12302245E+00
  8    8    6      Al   13  --   2.68079545E+02  1.50856035E+01 -1.74084016E-01  5.13145411E+00
  9    9    7      Al   13  --   2.61468969E+02  1.51451867E+01  7.87319849E-01  5.13194179E+00
  10   10   5      Al   13  --   2.67760552E+02  1.50735362E+01  5.50670838E-01  5.15392000E+00
  11   11   8      Al   13  --   2.58671487E+02  1.50341604E+01 -3.55923351E-01  5.13484125E+00
  12   12   6      Al   13  --   2.68079545E+02  1.50856035E+01 -1.74084016E-01  5.13145411E+00
  13   13   9      Sr   38  --   1.82220952E+02  3.71487402E+01 -9.13621633E-02  9.02981937E+00
  14   14   10     Sr   38  --   2.42808641E+02  3.62375592E+01 -1.00890451E-01  9.38562457E+00
  15   15   11     Sr   38  --   1.88061763E+02  4.27589088E+01  9.17128224E-01  9.05778921E+00
  16   16   12     Sr   38  --   2.37331258E+02  3.65263894E+01 -6.02544753E-01  9.35401758E+00
  17   17   10     Sr   38  --   2.42808641E+02  3.62375592E+01 -1.00890451E-01  9.38562457E+00
  18   18   11     Sr   38  --   1.88061763E+02  4.27589088E+01  9.17128227E-01  9.05778921E+00
  19   19   13     Sr   38  --   2.30146514E+02  4.16195657E+01  4.57354675E-01  9.33808113E+00
  20   20   14     Sr   38  --   2.31494272E+02  3.61158770E+01 -1.68231479E-01  9.34055115E+00
  21   21   13     Sr   38  --   2.30146514E+02  4.16195657E+01  4.57354677E-01  9.33808113E+00
  22   22   15     Y    39  --   2.40065818E+02  3.79475635E+01 -3.92647023E-01  1.09317129E+01
  23   23   16     Y    39  --   1.88149499E+02  3.80450183E+01  4.58646830E-01  1.05050030E+01
  24   24   17     Y    39  --   2.58660646E+02  3.74157386E+01  8.22284196E-01  1.09278331E+01
  25   25   18     Y    39  --   1.65294490E+02  3.66880694E+01 -2.50157213E-02  1.02968618E+01
  26   26   19     Y    39  --   1.75646104E+02  3.66026661E+01  2.16744003E-02  1.02144003E+01
  27   27   20     Y    39  --   1.78598253E+02  3.96155815E+01 -1.56650661E+00  1.04302300E+01
  28   28   21     Y    39  --   1.62663937E+02  3.77899464E+01 -4.83355353E-01  1.02439649E+01
  29   29   22     Y    39  --   1.74012595E+02  3.75211389E+01  9.77183048E-02  1.02213163E+01
  30   30   23     Y    39  --   1.46544267E+02  4.08168087E+01 -1.31672576E-01  9.82466284E+00
  31   31   24     Y    39  --   2.01411586E+02  3.72973267E+01  1.29753019E-01  1.06292463E+01
  32   32   25     Y    39  --   1.78912445E+02  3.70584944E+01 -1.74450520E-01  1.05151344E+01
  33   33   26     Y    39  --   1.47458594E+02  3.63319149E+01 -1.96828798E-02  9.83415016E+00
  34   34   15     Y    39  --   2.40065818E+02  3.79475635E+01 -3.92647023E-01  1.09317129E+01
  35   35   27     Y    39  --   1.88943843E+02  3.74012090E+01  4.30645108E-01  1.05043922E+01
  36   36   28     Y    39  --   2.41931401E+02  4.14624176E+01 -1.72920775E-01  1.07924908E+01
  37   37   29     Y    39  --   1.65705348E+02  3.71436980E+01 -2.59610305E-01  1.03028573E+01
  38   38   30     Y    39  --   3.23577687E+02  3.82942857E+01  2.04893697E-01  1.13846719E+01
  39   39   31     Y    39  --   1.74264931E+02  3.67330229E+01  1.78260533E-02  1.02059364E+01
  40   40   20     Y    39  --   1.78598253E+02  3.96155815E+01 -1.56650661E+00  1.04302300E+01
  41   41   32     Y    39  --   1.63057820E+02  3.71866072E+01 -1.96639223E-01  1.02434045E+01
  42   42   22     Y    39  --   1.74012595E+02  3.75211389E+01  9.77183048E-02  1.02213163E+01
  43   43   33     Y    39  --   1.45228679E+02  3.63395621E+01  1.72766294E-01  9.80628616E+00
  44   44   34     Y    39  --   1.87290893E+02  3.78605396E+01  1.95869329E-02  1.04913066E+01
  45   45   25     Y    39  --   1.78912445E+02  3.70584944E+01 -1.74450520E-01  1.05151344E+01
  46   46   35     Y    39  --   1.47452897E+02  3.63035037E+01  6.02941253E-02  9.83566946E+00
  47   47   36     Y    39  --   2.37302908E+02  3.73989297E+01  6.16247923E-01  1.09198971E+01
  48   48   27     Y    39  --   1.88943843E+02  3.74012090E+01  4.30645109E-01  1.05043922E+01
  49   49   28     Y    39  --   2.41931401E+02  4.14624176E+01 -1.72920774E-01  1.07924908E+01
  50   50   29     Y    39  --   1.65705348E+02  3.71436980E+01 -2.59610305E-01  1.03028573E+01
  51   51   30     Y    39  --   3.23577687E+02  3.82942857E+01  2.04893696E-01  1.13846719E+01
  52   52   31     Y    39  --   1.74264931E+02  3.67330229E+01  1.78260532E-02  1.02059364E+01
  53   53   37     Y    39  --   1.78645452E+02  3.78004708E+01 -9.73324564E-01  1.05211119E+01
  54   54   32     Y    39  --   1.63057820E+02  3.71866072E+01 -1.96639224E-01  1.02434045E+01
  55   55   38     Y    39  --   1.70299627E+02  3.85042859E+01 -1.75380578E-01  1.01587454E+01
  56   56   33     Y    39  --   1.45228679E+02  3.63395621E+01  1.72766294E-01  9.80628616E+00
  57   57   34     Y    39  --   1.87290893E+02  3.78605396E+01  1.95869329E-02  1.04913066E+01
  58   58   39     Y    39  --   1.79312289E+02  3.73976118E+01 -4.16047336E-01  1.05261638E+01
  59   59   40     Y    39  --   3.33289323E+02  3.88374400E+01 -1.05080673E+00  1.13291949E+01
  60   60   35     Y    39  --   1.47452897E+02  3.63035037E+01  6.02941253E-02  9.83566946E+00
  61    --   --    ??   --  --   1.56330175E+01  2.57924026E-01 -9.72125811E-02  2.57956597E-01
  62    --   --    ??   --  --   1.45130805E+01  2.37294695E-01 -3.91845824E-02  2.37164946E-01
  63    --   --    ??   --  --   1.45130805E+01  2.37294695E-01 -3.91845824E-02  2.37164946E-01
  64    --   --    ??   --  --   1.44923234E+01  2.36351519E-01 -2.95096457E-02  2.36214219E-01
  65    --   --    ??   --  --   1.52365474E+01  2.48685780E-01  6.45790886E-02  2.48712852E-01
  66    --   --    ??   --  --   1.52365474E+01  2.48685780E-01  6.45790886E-02  2.48712852E-01
  67    --   --    ??   --  --   1.43059039E+01  2.32922465E-01 -6.01867035E-02  2.32838068E-01
  68    --   --    ??   --  --   1.43059039E+01  2.32922465E-01 -6.01867035E-02  2.32838068E-01
  69    --   --    ??   --  --   1.38086028E+01  2.24361582E-01 -5.66353078E-02  2.24275676E-01
  70    --   --    ??   --  --   1.19274626E+01  1.93882362E-01 -4.26040408E-02  1.93911664E-01
  71    --   --    ??   --  --   1.19274626E+01  1.93882362E-01 -4.26040411E-02  1.93911664E-01
  72    --   --    ??   --  --   1.29158903E+01  2.08273706E-01 -5.62670893E-02  2.08305882E-01
------------------------------------------------------------------------------------------------
  Sum                            1.28707739E+04  2.00750419E+03 -1.85510010E-11  5.55000000E+02
```

critic2 took 37.2 s, reading the grids included, with 16 threads (AMD EPYC).

The basins hold 555.000 of the cell's 555 valence electrons, and fill 1907.25 of its 1907.25 Å³. An atom's charge is the valence count that the calculation gives it, less the electrons N in its basin. Its radius is that of a sphere of the basin's volume.

| Site | Atoms | Fractional position | Valence | N | Charge (e) | Volume (Å³) | Radius (Å) |
| --- | --- | --- | --- | --- | --- | --- | --- |
| Sr1 | 1 | 0.369 0.369 0.630 | 10 | 9.030 | +0.970 | 27.00 | 1.86 |
| Sr2 | 2 | 0.242 0.573 0.771 | 10 | 9.386 | +0.614 | 35.98 | 2.05 |
| Sr3 | 2 | 0.522 0.861 0.847 | 10 | 9.058 | +0.942 | 27.87 | 1.88 |
| Sr4 | 1 | 0.665 0.665 0.700 | 10 | 9.354 | +0.646 | 35.17 | 2.03 |
| Sr5 | 2 | 0.966 0.305 0.697 | 10 | 9.338 | +0.662 | 34.10 | 2.01 |
| Sr6 | 1 | 0.935 0.935 0.773 | 10 | 9.341 | +0.659 | 34.30 | 2.02 |
| Y1 | 2 | 0.423 0.764 0.574 | 11 | 10.932 | +0.068 | 35.57 | 2.04 |
| Y2 | 1 | 0.564 0.564 0.342 | 11 | 10.505 | +0.495 | 27.88 | 1.88 |
| Y3 | 1 | 0.455 0.455 0.900 | 11 | 10.928 | +0.072 | 38.33 | 2.09 |
| Y4 | 1 | 0.344 0.344 0.159 | 11 | 10.297 | +0.703 | 24.49 | 1.80 |
| Y5 | 1 | 0.837 0.837 0.383 | 11 | 10.214 | +0.786 | 26.03 | 1.84 |
| Y6 | 2 | 0.460 0.791 0.978 | 11 | 10.430 | +0.570 | 26.47 | 1.85 |
| Y7 | 1 | 0.682 0.682 0.081 | 11 | 10.244 | +0.756 | 24.10 | 1.79 |
| Y8 | 2 | 0.486 0.819 0.450 | 11 | 10.221 | +0.779 | 25.79 | 1.83 |
| Y9 | 1 | 0.409 0.409 0.033 | 11 | 9.825 | +1.175 | 21.72 | 1.73 |
| Y10 | 1 | 0.429 0.429 0.492 | 11 | 10.629 | +0.371 | 29.85 | 1.92 |
| Y11 | 2 | 0.235 0.567 0.261 | 11 | 10.515 | +0.485 | 26.51 | 1.85 |
| Y12 | 1 | 0.621 0.621 0.209 | 11 | 9.834 | +1.166 | 21.85 | 1.73 |
| Y13 | 2 | 0.896 0.230 0.341 | 11 | 10.504 | +0.496 | 28.00 | 1.88 |
| Y14 | 2 | 0.798 0.126 0.901 | 11 | 10.793 | +0.207 | 35.85 | 2.05 |
| Y15 | 2 | 0.679 0.011 0.159 | 11 | 10.303 | +0.697 | 24.55 | 1.80 |
| Y16 | 2 | 0.699 0.027 0.618 | 11 | 11.385 | -0.385 | 47.95 | 2.25 |
| Y17 | 2 | 0.170 0.502 0.383 | 11 | 10.206 | +0.794 | 25.82 | 1.83 |
| Y18 | 2 | 0.014 0.350 0.081 | 11 | 10.243 | +0.757 | 24.16 | 1.79 |
| Y19 | 2 | 0.740 0.076 0.032 | 11 | 9.806 | +1.194 | 21.52 | 1.73 |
| Y20 | 2 | 0.760 0.096 0.494 | 11 | 10.491 | +0.509 | 27.75 | 1.88 |
| Y21 | 2 | 0.954 0.288 0.209 | 11 | 9.836 | +1.164 | 21.85 | 1.73 |
| Y22 | 1 | 0.085 0.085 0.575 | 11 | 10.920 | +0.080 | 35.16 | 2.03 |
| Y23 | 1 | 0.127 0.127 0.978 | 11 | 10.521 | +0.479 | 26.47 | 1.85 |
| Y24 | 1 | 0.152 0.152 0.450 | 11 | 10.159 | +0.841 | 25.24 | 1.82 |
| Y25 | 1 | 0.902 0.902 0.261 | 11 | 10.526 | +0.474 | 26.57 | 1.85 |
| Y26 | 1 | 0.196 0.196 0.858 | 11 | 11.329 | -0.329 | 49.39 | 2.28 |
| Al1 | 2 | 0.348 0.681 0.121 | 3 | 5.143 | -2.143 | 38.58 | 2.10 |
| Al2 | 1 | 0.804 0.804 0.948 | 3 | 5.078 | -2.078 | 40.33 | 2.13 |
| Al3 | 2 | 0.560 0.892 0.295 | 3 | 5.123 | -2.123 | 38.33 | 2.09 |
| Al4 | 1 | 0.761 0.761 0.535 | 3 | 5.251 | -2.251 | 39.13 | 2.11 |
| Al5 | 2 | 0.134 0.470 0.947 | 3 | 5.154 | -2.154 | 39.68 | 2.12 |
| Al6 | 2 | 0.098 0.425 0.535 | 3 | 5.131 | -2.131 | 39.73 | 2.12 |
| Al7 | 1 | 0.015 0.015 0.121 | 3 | 5.132 | -2.132 | 38.75 | 2.10 |
| Al8 | 1 | 0.225 0.225 0.295 | 3 | 5.135 | -2.135 | 38.33 | 2.09 |

The density also has 12 maxima away from the nuclei, whose 2.75 electrons a cell belong to no atom here. The largest holds 0.26.

For an error bar the charges were found again in r²SCAN with lighter settings: 500 eV, a 3×3×1 mesh, a grid of 120×120×384 points and no rVV10.

```
* Integrated atomic properties
# Integrable properties 1 to 4
# Id   cp   ncp   Name  Z   mult     Volume            Pop             Lap          electrons
  1    1    1      Al   13  --   2.60099033E+02  1.48878273E+01  3.73115746E+00  5.13981519E+00
  2    2    2      Al   13  --   2.72075509E+02  1.47979598E+01  3.13428550E+00  5.07853337E+00
  3    3    3      Al   13  --   2.58280271E+02  1.51510103E+01  1.26837234E+00  5.11817147E+00
  4    4    4      Al   13  --   2.63134792E+02  1.50740316E+01  4.91518199E-01  5.23904795E+00
  5    5    1      Al   13  --   2.60099033E+02  1.48878273E+01  3.73115746E+00  5.13981519E+00
  6    6    5      Al   13  --   2.67475162E+02  1.50947747E+01  7.96776684E-01  5.15229891E+00
  7    7    3      Al   13  --   2.58280271E+02  1.51510103E+01  1.26837234E+00  5.11817147E+00
  8    8    6      Al   13  --   2.67476848E+02  1.52319918E+01  3.17620032E-01  5.12507880E+00
  9    9    7      Al   13  --   2.61135710E+02  1.50928757E+01  1.18217509E+00  5.12668978E+00
  10   10   5      Al   13  --   2.67475162E+02  1.50947747E+01  7.96776684E-01  5.15229891E+00
  11   11   8      Al   13  --   2.58312341E+02  1.52788879E+01  1.87914593E+00  5.13184847E+00
  12   12   6      Al   13  --   2.67476848E+02  1.52319918E+01  3.17620032E-01  5.12507880E+00
  13   13   9      Sr   38  --   1.82008141E+02  3.55329910E+01 -2.30871064E-01  9.02743229E+00
  14   14   10     Sr   38  --   2.42650585E+02  4.02501042E+01 -8.17151381E-01  9.38553033E+00
  15   15   11     Sr   38  --   1.87745746E+02  3.57457252E+01 -1.79611981E-01  9.05477822E+00
  16   16   12     Sr   38  --   2.35675229E+02  3.60404100E+01 -5.84261915E-03  9.34347860E+00
  17   17   10     Sr   38  --   2.42650585E+02  4.02501042E+01 -8.17151381E-01  9.38553033E+00
  18   18   11     Sr   38  --   1.87745746E+02  3.57457252E+01 -1.79611981E-01  9.05477822E+00
  19   19   13     Sr   38  --   2.29402936E+02  3.59706846E+01 -1.57404030E-01  9.33314307E+00
  20   20   14     Sr   38  --   2.30658728E+02  3.65466161E+01  5.55005102E-01  9.33461902E+00
  21   21   13     Sr   38  --   2.29402936E+02  3.59706846E+01 -1.57404030E-01  9.33314307E+00
  22   22   15     Y    39  --   2.39569163E+02  3.73104148E+01 -2.16527761E-01  1.09251077E+01
  23   23   16     Y    39  --   1.88116358E+02  3.69161333E+01 -1.73724422E-01  1.05034498E+01
  24   24   17     Y    39  --   2.60054258E+02  3.72805594E+01  3.73170174E-01  1.09406040E+01
  25   25   18     Y    39  --   1.65962152E+02  3.76166998E+01 -6.29315031E-01  1.03076545E+01
  26   26   19     Y    39  --   1.77185464E+02  3.66325495E+01  8.46311058E-02  1.02373313E+01
  27   27   20     Y    39  --   1.78919415E+02  3.71444508E+01 -3.10725714E-01  1.04379846E+01
  28   28   21     Y    39  --   1.63857267E+02  4.55612332E+01 -5.92324910E+00  1.02630107E+01
  29   29   22     Y    39  --   1.75516045E+02  3.68084621E+01  1.27938617E-02  1.02433243E+01
  30   30   23     Y    39  --   1.47705209E+02  3.67992145E+01 -4.81471967E-02  9.84216286E+00
  31   31   24     Y    39  --   2.00642648E+02  3.69992068E+01 -4.10909273E-01  1.06183348E+01
  32   32   25     Y    39  --   1.79285711E+02  4.49846640E+01 -2.39773666E+00  1.05220049E+01
  33   33   26     Y    39  --   1.48488134E+02  3.61880467E+01 -9.41841415E-01  9.84860111E+00
  34   34   15     Y    39  --   2.39569163E+02  3.73104148E+01 -2.16527761E-01  1.09251077E+01
  35   35   27     Y    39  --   1.88846055E+02  3.69291451E+01 -5.30584432E-02  1.05016414E+01
  36   36   28     Y    39  --   2.42137421E+02  4.13977882E+01 -6.81319178E-02  1.07960026E+01
  37   37   29     Y    39  --   1.66293127E+02  3.66849981E+01 -1.94695784E-01  1.03123261E+01
  38   38   30     Y    39  --   3.13676336E+02  3.77114508E+01  4.76206734E-01  1.12076805E+01
  39   39   31     Y    39  --   1.75622066E+02  3.68368746E+01  1.00071538E+00  1.02260792E+01
  40   40   20     Y    39  --   1.78919415E+02  3.71444508E+01 -3.10725714E-01  1.04379846E+01
  41   41   32     Y    39  --   1.64399730E+02  3.84749413E+01 -1.78824019E+00  1.02645180E+01
  42   42   22     Y    39  --   1.75516045E+02  3.68084621E+01  1.27938617E-02  1.02433243E+01
  43   43   33     Y    39  --   1.46314978E+02  3.63496321E+01 -1.80607592E-01  9.82258387E+00
  44   44   34     Y    39  --   1.87215009E+02  3.68660897E+01 -1.32557861E-01  1.04918130E+01
  45   45   25     Y    39  --   1.79285711E+02  4.49846640E+01 -2.39773666E+00  1.05220049E+01
  46   46   35     Y    39  --   1.48456339E+02  3.61895099E+01 -4.41178080E-01  9.84997438E+00
  47   47   36     Y    39  --   2.37322968E+02  3.73899013E+01 -4.87067486E-02  1.09157030E+01
  48   48   27     Y    39  --   1.88846055E+02  3.69291451E+01 -5.30584432E-02  1.05016414E+01
  49   49   28     Y    39  --   2.42137421E+02  4.13977882E+01 -6.81319178E-02  1.07960026E+01
  50   50   29     Y    39  --   1.66293127E+02  3.66849981E+01 -1.94695784E-01  1.03123261E+01
  51   51   30     Y    39  --   3.13676336E+02  3.77114508E+01  4.76206733E-01  1.12076805E+01
  52   52   31     Y    39  --   1.75622066E+02  3.68368746E+01  1.00071538E+00  1.02260792E+01
  53   53   37     Y    39  --   1.78562534E+02  3.73065632E+01  5.53437913E-02  1.05216880E+01
  54   54   32     Y    39  --   1.64399730E+02  3.84749413E+01 -1.78824019E+00  1.02645180E+01
  55   55   38     Y    39  --   1.71948463E+02  3.98339278E+01 -7.00810145E-01  1.01822335E+01
  56   56   33     Y    39  --   1.46314978E+02  3.63496321E+01 -1.80607592E-01  9.82258387E+00
  57   57   34     Y    39  --   1.87215009E+02  3.68660897E+01 -1.32557861E-01  1.04918130E+01
  58   58   39     Y    39  --   1.79740836E+02  3.77269477E+01 -2.64097988E-01  1.05342939E+01
  59   59   40     Y    39  --   3.35501148E+02  3.76872914E+01  3.67047314E-01  1.13500595E+01
  60   60   35     Y    39  --   1.48456339E+02  3.61895099E+01 -4.41178080E-01  9.84997438E+00
  61    --   --    ??   --  --   1.15496727E+01  1.83224494E-01 -1.17666746E-01  1.82903015E-01
  62    --   --    ??   --  --   1.15496727E+01  1.83224494E-01 -1.17666746E-01  1.82903015E-01
  63    --   --    ??   --  --   1.37346352E+01  2.27315533E-01 -1.30353349E-03  2.27712775E-01
  64    --   --    ??   --  --   1.29273997E+01  2.11965772E-01 -6.50439553E-02  2.12034216E-01
  65    --   --    ??   --  --   1.29273997E+01  2.11965772E-01 -6.50439553E-02  2.12034216E-01
  66    --   --    ??   --  --   1.28157604E+01  2.09611994E-01 -1.02366891E-01  2.09660667E-01
  67    --   --    ??   --  --   1.37507309E+01  2.25028894E-01  1.94965079E-02  2.25383273E-01
  68    --   --    ??   --  --   1.37507309E+01  2.25028894E-01  1.94965079E-02  2.25383273E-01
  69    --   --    ??   --  --   1.26685567E+01  2.06704221E-01  1.03649363E-02  2.07025157E-01
  70    --   --    ??   --  --   1.26685567E+01  2.06704221E-01  1.03649363E-02  2.07025157E-01
  71    --   --    ??   --  --   1.21581211E+01  1.97925105E-01  1.19382466E-01  1.98231630E-01
  72    --   --    ??   --  --   1.07916644E+01  1.75423299E-01  1.76032783E-01  1.75815493E-01
  73    --   --    ??   --  --   1.07916644E+01  1.75423299E-01  1.76032783E-01  1.75815493E-01
  74    --   --    ??   --  --   1.18374524E+01  1.91085835E-01 -1.38916489E-01  1.91582536E-01
------------------------------------------------------------------------------------------------
  Sum                            1.28707739E+04  1.99717376E+03  1.05775111E-11  5.54999999E+02
```

critic2 took 16.4 s, reading the grids included, with 16 threads (AMD EPYC).

The error bar is the size of the change in each element's mean. It covers the settings, but neither the functional nor the choice of how to divide space.

| Element | First run (e) | Lighter settings (e) | ± |
| --- | --- | --- | --- |
| Sr | +0.746 | +0.750 | 0.004 |
| Y | +0.557 | +0.557 | 0.000 |
| Al | -2.142 | -2.137 | 0.004 |

Hirshfeld's rule divides space otherwise. It shares the density at each point among the atoms in proportion to their free, neutral densities, and usually gives smaller charges. Here it was applied to the smooth valence density of the first run.

```
* Integrated atomic properties
# Integrable properties 1 to 4
# Id   cp   ncp   Name  Z   mult     Volume            Pop             Lap          electrons
  1    1    1      Al   13  --   1.42961001E+02  1.31234718E+01 -2.64118034E-01  3.14565692E+00
  2    2    2      Al   13  --   1.49193228E+02  1.31918517E+01 -2.80563228E-01  3.16181847E+00
  3    3    3      Al   13  --   1.43084122E+02  1.29856320E+01 -2.62208602E-01  3.14501723E+00
  4    4    4      Al   13  --   1.41931263E+02  1.29163230E+01 -2.57085483E-01  3.16935406E+00
  5    5    1      Al   13  --   1.42961001E+02  1.31234718E+01 -2.64118034E-01  3.14565692E+00
  6    6    5      Al   13  --   1.45917320E+02  1.30363081E+01 -2.72783413E-01  3.16536011E+00
  7    7    3      Al   13  --   1.43084122E+02  1.29856320E+01 -2.62208602E-01  3.14501723E+00
  8    8    6      Al   13  --   1.46226013E+02  1.30656051E+01 -2.61316212E-01  3.15992634E+00
  9    9    7      Al   13  --   1.43691989E+02  1.31090212E+01 -2.68059565E-01  3.14419740E+00
  10   10   5      Al   13  --   1.45917320E+02  1.30363081E+01 -2.72783413E-01  3.16536011E+00
  11   11   8      Al   13  --   1.42801369E+02  1.29964412E+01 -2.61594853E-01  3.14647077E+00
  12   12   6      Al   13  --   1.46226013E+02  1.30656051E+01 -2.61316212E-01  3.15992634E+00
  13   13   9      Sr   38  --   2.68353956E+02  3.80897090E+01  1.22231370E-01  9.96195167E+00
  14   14   10     Sr   38  --   3.07202602E+02  3.68131176E+01  5.62297467E-02  9.96104195E+00
  15   15   11     Sr   38  --   2.73799380E+02  4.36682210E+01  1.13605482E-01  9.96025864E+00
  16   16   12     Sr   38  --   3.03243576E+02  3.71398147E+01  5.82876599E-02  9.96730366E+00
  17   17   10     Sr   38  --   3.07202602E+02  3.68131176E+01  5.62297467E-02  9.96104195E+00
  18   18   11     Sr   38  --   2.73799380E+02  4.36682210E+01  1.13605482E-01  9.96025864E+00
  19   19   13     Sr   38  --   2.98117464E+02  4.22551717E+01  5.66288349E-02  9.97357950E+00
  20   20   14     Sr   38  --   3.01384281E+02  3.67498522E+01  5.66284345E-02  9.97440348E+00
  21   21   13     Sr   38  --   2.98117464E+02  4.22551717E+01  5.66288352E-02  9.97357950E+00
  22   22   15     Y    39  --   2.28654975E+02  3.80182022E+01  2.84037165E-02  1.09890996E+01
  23   23   16     Y    39  --   2.14718162E+02  3.85235861E+01  5.38231875E-02  1.09705927E+01
  24   24   17     Y    39  --   2.34534712E+02  3.74827736E+01  6.08763513E-03  1.09810147E+01
  25   25   18     Y    39  --   2.05625609E+02  3.73857217E+01  6.77525633E-02  1.09800310E+01
  26   26   19     Y    39  --   2.20473051E+02  3.73451522E+01  7.26805093E-02  1.09462986E+01
  27   27   20     Y    39  --   2.10361426E+02  4.01866941E+01  6.05742682E-02  1.09865065E+01
  28   28   21     Y    39  --   2.05799833E+02  3.85351973E+01  6.92113930E-02  1.09748737E+01
  29   29   22     Y    39  --   2.18293075E+02  3.82655438E+01  6.80830687E-02  1.09541296E+01
  30   30   23     Y    39  --   2.10131757E+02  4.19100112E+01  1.33680099E-01  1.08963724E+01
  31   31   24     Y    39  --   2.18781998E+02  3.76515025E+01  4.98385614E-02  1.09700510E+01
  32   32   25     Y    39  --   2.05636362E+02  3.75428520E+01  6.71309645E-02  1.09855659E+01
  33   33   26     Y    39  --   2.10899643E+02  3.74181654E+01  1.35390179E-01  1.08984123E+01
  34   34   15     Y    39  --   2.28654975E+02  3.80182022E+01  2.84037165E-02  1.09890996E+01
  35   35   27     Y    39  --   2.14994261E+02  3.78781921E+01  5.49777441E-02  1.09683420E+01
  36   36   28     Y    39  --   2.33317894E+02  4.16565375E+01  2.61398657E-02  1.09733458E+01
  37   37   29     Y    39  --   2.05696881E+02  3.78347304E+01  6.75848355E-02  1.09795320E+01
  38   38   30     Y    39  --   2.55274921E+02  3.78675938E+01  2.93549248E-03  1.09455965E+01
  39   39   31     Y    39  --   2.19849801E+02  3.74862043E+01  7.17928233E-02  1.09484532E+01
  40   40   20     Y    39  --   2.10361426E+02  4.01866941E+01  6.05742682E-02  1.09865065E+01
  41   41   32     Y    39  --   2.06170941E+02  3.79307671E+01  7.04169590E-02  1.09730766E+01
  42   42   22     Y    39  --   2.18293075E+02  3.82655438E+01  6.80830687E-02  1.09541296E+01
  43   43   33     Y    39  --   2.10193420E+02  3.74542539E+01  1.36347536E-01  1.08987825E+01
  44   44   34     Y    39  --   2.14530789E+02  3.83641351E+01  4.93972530E-02  1.09819389E+01
  45   45   25     Y    39  --   2.05636362E+02  3.75428520E+01  6.71309645E-02  1.09855659E+01
  46   46   35     Y    39  --   2.10780451E+02  3.73884153E+01  1.35866380E-01  1.08987267E+01
  47   47   36     Y    39  --   2.26404261E+02  3.74808042E+01  3.83801666E-02  1.09895060E+01
  48   48   27     Y    39  --   2.14994261E+02  3.78781921E+01  5.49777441E-02  1.09683420E+01
  49   49   28     Y    39  --   2.33317894E+02  4.16565375E+01  2.61398657E-02  1.09733458E+01
  50   50   29     Y    39  --   2.05696881E+02  3.78347304E+01  6.75848355E-02  1.09795320E+01
  51   51   30     Y    39  --   2.55274921E+02  3.78675938E+01  2.93549248E-03  1.09455965E+01
  52   52   31     Y    39  --   2.19849801E+02  3.74862043E+01  7.17928233E-02  1.09484532E+01
  53   53   37     Y    39  --   2.05682327E+02  3.82906781E+01  5.87001643E-02  1.09967123E+01
  54   54   32     Y    39  --   2.06170941E+02  3.79307671E+01  7.04169589E-02  1.09730766E+01
  55   55   38     Y    39  --   2.18745058E+02  3.93124306E+01  6.70024908E-02  1.09544625E+01
  56   56   33     Y    39  --   2.10193420E+02  3.74542539E+01  1.36347536E-01  1.08987825E+01
  57   57   34     Y    39  --   2.14530789E+02  3.83641351E+01  4.93972530E-02  1.09819389E+01
  58   58   39     Y    39  --   2.05454868E+02  3.78728617E+01  6.58185780E-02  1.09872899E+01
  59   59   40     Y    39  --   2.60796716E+02  3.84589913E+01  4.12720823E-04  1.09410101E+01
  60   60   35     Y    39  --   2.10780451E+02  3.73884153E+01  1.35866380E-01  1.08987267E+01
------------------------------------------------------------------------------------------------
  Sum                            1.28707739E+04  2.00750419E+03  3.90057314E-09  5.55000000E+02
```

critic2 took 58.3 s, reading the grids included, with 16 threads (AMD EPYC).

| Element | Valence | Mean N | Hirshfeld charge (e) | Bader charge (e) |
| --- | --- | --- | --- | --- |
| Sr | 10 | 9.966 | +0.034 | +0.746 |
| Y | 11 | 10.960 | +0.040 | +0.557 |
| Al | 3 | 3.154 | -0.154 | -2.142 |

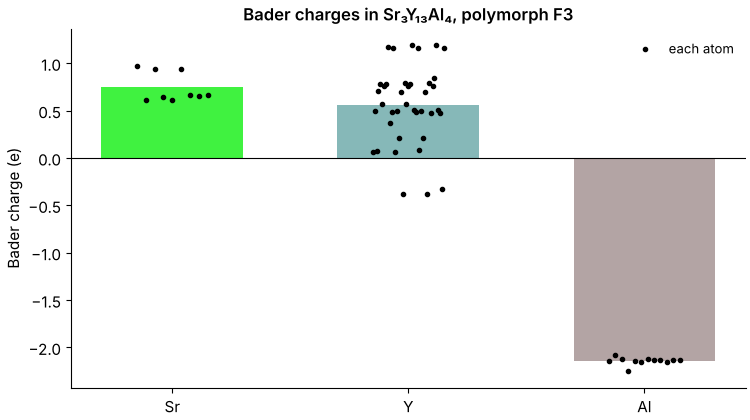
Ordering F3-3 (Cm). The Bader charge of each atom (dots) and each element's mean (bars).

Neighbours are pairs with no third atom in the sphere that they span, and within 1.2 times either atom's nearest distance, with each distance scaled by the two covalent radii. A contact with under a fifth of the density of the densest one between the same elements is left out, as is one whose line dips twice. Along each pair's straight line the density of all electrons was interpolated, and its least value found. That lies close to the bond critical point of an unbent bond. It is low where closed shells touch, and higher where electrons are shared. Its place divides the distance into two radii.

| Pair | Distance (Å) | In the cell | Least density (e/Å³) | First radius (Å) | Second radius (Å) |
| --- | --- | --- | --- | --- | --- |
| Y3–Al5 | 3.071 | 2 | 0.159 | 1.50 | 1.57 |
| Y6–Al5 | 3.079 | 2 | 0.151 | 1.51 | 1.57 |
| Y6–Al2 | 3.082 | 2 | 0.152 | 1.51 | 1.57 |
| Y14–Al2 | 3.084 | 2 | 0.157 | 1.51 | 1.57 |
| Y23–Al5 | 3.088 | 2 | 0.149 | 1.51 | 1.57 |
| Y18–Al1 | 3.093 | 2 | 0.149 | 1.52 | 1.58 |
| Y4–Al1 | 3.098 | 2 | 0.148 | 1.52 | 1.58 |
| Y1–Al6 | 3.099 | 2 | 0.154 | 1.52 | 1.58 |
| Y18–Al7 | 3.099 | 2 | 0.148 | 1.52 | 1.58 |
| Y15–Al1 | 3.100 | 2 | 0.147 | 1.52 | 1.58 |
| Y10–Al6 | 3.102 | 2 | 0.147 | 1.52 | 1.58 |
| Y7–Al1 | 3.103 | 2 | 0.148 | 1.52 | 1.58 |
| Y15–Al7 | 3.103 | 2 | 0.147 | 1.52 | 1.58 |
| Y16–Al4 | 3.104 | 2 | 0.158 | 1.52 | 1.58 |
| Y25–Al3 | 3.109 | 2 | 0.147 | 1.52 | 1.59 |
| Y13–Al8 | 3.110 | 2 | 0.146 | 1.52 | 1.59 |
| Y20–Al6 | 3.110 | 2 | 0.146 | 1.52 | 1.59 |
| Y20–Al4 | 3.114 | 2 | 0.145 | 1.53 | 1.59 |
| Y11–Al8 | 3.115 | 2 | 0.146 | 1.53 | 1.59 |
| Y2–Al3 | 3.116 | 2 | 0.145 | 1.53 | 1.59 |
| Y13–Al3 | 3.118 | 2 | 0.145 | 1.53 | 1.59 |
| Y11–Al3 | 3.119 | 2 | 0.145 | 1.53 | 1.59 |
| Y14–Al5 | 3.119 | 2 | 0.149 | 1.53 | 1.59 |
| Y1–Al4 | 3.120 | 2 | 0.149 | 1.53 | 1.59 |
| Y24–Al6 | 3.140 | 2 | 0.143 | 1.51 | 1.63 |
| Y19–Al2 | 3.141 | 2 | 0.141 | 1.51 | 1.63 |
| Y19–Al5 | 3.143 | 2 | 0.141 | 1.51 | 1.63 |
| Y22–Al6 | 3.152 | 2 | 0.142 | 1.51 | 1.64 |
| Y16–Al6 | 3.159 | 2 | 0.150 | 1.52 | 1.64 |
| Y8–Al4 | 3.161 | 2 | 0.141 | 1.52 | 1.64 |
| Y21–Al8 | 3.166 | 2 | 0.137 | 1.52 | 1.65 |
| Y12–Al3 | 3.169 | 2 | 0.137 | 1.52 | 1.65 |
| Y21–Al3 | 3.172 | 2 | 0.137 | 1.52 | 1.65 |
| Y9–Al5 | 3.184 | 2 | 0.135 | 1.53 | 1.66 |
| Y8–Al6 | 3.188 | 2 | 0.136 | 1.53 | 1.66 |
| Y9–Al1 | 3.212 | 2 | 0.135 | 1.54 | 1.67 |
| Y19–Al1 | 3.219 | 2 | 0.134 | 1.55 | 1.67 |
| Y12–Al1 | 3.224 | 2 | 0.131 | 1.52 | 1.71 |
| Y17–Al8 | 3.228 | 2 | 0.134 | 1.55 | 1.68 |
| Y21–Al1 | 3.229 | 2 | 0.131 | 1.52 | 1.71 |
| Y17–Al3 | 3.232 | 2 | 0.133 | 1.55 | 1.68 |
| Y21–Al7 | 3.232 | 2 | 0.131 | 1.52 | 1.71 |
| Y5–Al3 | 3.235 | 2 | 0.133 | 1.52 | 1.71 |
| Y19–Al7 | 3.236 | 2 | 0.131 | 1.52 | 1.72 |
| Y26–Al5 | 3.242 | 2 | 0.147 | 1.56 | 1.69 |
| Y11–Y15 | 3.333 | 2 | 0.099 | 1.67 | 1.67 |
| Y15–Y25 | 3.335 | 2 | 0.099 | 1.67 | 1.67 |
| Y11–Y4 | 3.340 | 2 | 0.099 | 1.67 | 1.67 |
| Y6–Y7 | 3.352 | 2 | 0.098 | 1.68 | 1.68 |
| Y18–Y23 | 3.355 | 2 | 0.096 | 1.68 | 1.68 |
| Y18–Y6 | 3.362 | 2 | 0.098 | 1.68 | 1.68 |
| Y14–Y23 | 3.369 | 2 | 0.101 | 1.68 | 1.68 |
| Y26–Y3 | 3.374 | 1 | 0.094 | 1.69 | 1.69 |
| Y18–Y4 | 3.381 | 2 | 0.096 | 1.69 | 1.69 |
| Y15–Y18 | 3.386 | 2 | 0.098 | 1.69 | 1.69 |
| Y15–Y7 | 3.390 | 2 | 0.098 | 1.70 | 1.70 |
| Y20–Y22 | 3.395 | 2 | 0.100 | 1.70 | 1.70 |
| Y14–Y6 | 3.397 | 2 | 0.100 | 1.70 | 1.70 |
| Y13–Y25 | 3.399 | 2 | 0.097 | 1.70 | 1.70 |
| Y1–Y20 | 3.406 | 2 | 0.098 | 1.70 | 1.70 |
| Y23–Y26 | 3.406 | 1 | 0.098 | 1.74 | 1.67 |
| Y11–Y13 | 3.411 | 2 | 0.097 | 1.71 | 1.71 |
| Y11–Y2 | 3.413 | 2 | 0.098 | 1.71 | 1.71 |
| Y3–Y6 | 3.423 | 2 | 0.098 | 1.71 | 1.71 |
| Y11–Y17 | 3.439 | 2 | 0.100 | 1.75 | 1.69 |
| Y25–Y5 | 3.444 | 1 | 0.101 | 1.76 | 1.69 |
| Y1–Y8 | 3.477 | 2 | 0.105 | 1.77 | 1.70 |
| Y1–Y10 | 3.479 | 2 | 0.098 | 1.74 | 1.74 |
| Y22–Y24 | 3.499 | 1 | 0.105 | 1.78 | 1.71 |
| Y16–Y20 | 3.515 | 2 | 0.102 | 1.72 | 1.79 |
| Y1–Y16 | 3.523 | 2 | 0.091 | 1.76 | 1.76 |
| Y13–Y17 | 3.539 | 2 | 0.097 | 1.77 | 1.77 |
| Y2–Y5 | 3.545 | 1 | 0.098 | 1.77 | 1.77 |
| Y4–Y9 | 3.545 | 1 | 0.094 | 1.81 | 1.74 |
| Y15–Y19 | 3.560 | 2 | 0.093 | 1.82 | 1.74 |
| Y2–Y8 | 3.564 | 2 | 0.089 | 1.78 | 1.78 |
| Y13–Y8 | 3.572 | 2 | 0.089 | 1.79 | 1.79 |
| Y20–Y8 | 3.579 | 2 | 0.096 | 1.79 | 1.79 |
| Y13–Y24 | 3.580 | 2 | 0.089 | 1.79 | 1.79 |
| Y7–Y9 | 3.584 | 1 | 0.092 | 1.83 | 1.76 |
| Y10–Y17 | 3.584 | 2 | 0.088 | 1.79 | 1.79 |
| Y5–Y8 | 3.591 | 2 | 0.094 | 1.80 | 1.80 |
| Y10–Y24 | 3.592 | 1 | 0.098 | 1.80 | 1.80 |
| Y17–Y8 | 3.599 | 2 | 0.095 | 1.80 | 1.80 |
| Y18–Y19 | 3.601 | 2 | 0.091 | 1.84 | 1.76 |
| Y18–Y21 | 3.603 | 2 | 0.092 | 1.84 | 1.77 |
| Y12–Y7 | 3.605 | 1 | 0.092 | 1.77 | 1.84 |
| Y17–Y24 | 3.607 | 2 | 0.094 | 1.80 | 1.80 |
| Y20–Y5 | 3.611 | 2 | 0.085 | 1.81 | 1.81 |
| Y17–Y20 | 3.612 | 2 | 0.086 | 1.81 | 1.81 |
| Y15–Y21 | 3.635 | 2 | 0.093 | 1.85 | 1.78 |
| Y16–Y22 | 3.650 | 2 | 0.098 | 1.86 | 1.79 |
| Y12–Y4 | 3.653 | 1 | 0.093 | 1.79 | 1.86 |
| Y10–Y8 | 3.658 | 2 | 0.088 | 1.83 | 1.83 |
| Y14–Y19 | 3.660 | 2 | 0.096 | 1.87 | 1.79 |
| Y3–Y9 | 3.663 | 1 | 0.094 | 1.87 | 1.79 |
| Y13–Y21 | 3.664 | 2 | 0.093 | 1.87 | 1.80 |
| Y12–Y2 | 3.677 | 1 | 0.092 | 1.80 | 1.88 |
| Y20–Y8 | 3.679 | 2 | 0.090 | 1.84 | 1.84 |
| Y20–Y24 | 3.682 | 2 | 0.089 | 1.84 | 1.84 |
| Y17–Y2 | 3.689 | 2 | 0.090 | 1.84 | 1.84 |
| Y11–Y21 | 3.690 | 2 | 0.092 | 1.88 | 1.81 |
| Y14–Y14 | 3.690 | 1 | 0.103 | 1.84 | 1.84 |
| Y13–Y17 | 3.696 | 2 | 0.089 | 1.85 | 1.85 |
| Y13–Y5 | 3.697 | 2 | 0.090 | 1.85 | 1.85 |
| Y16–Y16 | 3.700 | 1 | 0.082 | 1.85 | 1.85 |
| Y12–Y25 | 3.705 | 1 | 0.092 | 1.82 | 1.89 |
| Y1–Y22 | 3.716 | 2 | 0.100 | 1.82 | 1.90 |
| Y11–Y12 | 3.724 | 2 | 0.093 | 1.86 | 1.86 |
| Y6–Y6 | 3.727 | 1 | 0.112 | 1.86 | 1.86 |
| Y21–Y25 | 3.728 | 2 | 0.093 | 1.86 | 1.86 |
| Y11–Y21 | 3.729 | 2 | 0.093 | 1.86 | 1.86 |
| Y18–Y19 | 3.730 | 2 | 0.092 | 1.86 | 1.86 |
| Y6–Y9 | 3.731 | 2 | 0.094 | 1.87 | 1.87 |
| Y1–Y16 | 3.739 | 2 | 0.102 | 1.83 | 1.91 |
| Y10–Y20 | 3.741 | 2 | 0.102 | 1.87 | 1.87 |
| Y18–Y7 | 3.741 | 2 | 0.107 | 1.87 | 1.87 |
| Y19–Y9 | 3.741 | 2 | 0.074 | 1.87 | 1.87 |
| Y11–Y11 | 3.743 | 1 | 0.107 | 1.87 | 1.87 |
| Y19–Y6 | 3.743 | 2 | 0.093 | 1.80 | 1.95 |
| Y17–Y17 | 3.745 | 1 | 0.089 | 1.87 | 1.87 |
| Y23–Y9 | 3.746 | 1 | 0.089 | 1.95 | 1.80 |
| Y21–Y4 | 3.747 | 2 | 0.092 | 1.87 | 1.87 |
| Y15–Y15 | 3.748 | 1 | 0.108 | 1.87 | 1.87 |
| Y19–Y6 | 3.748 | 2 | 0.092 | 1.87 | 1.87 |
| Y12–Y15 | 3.749 | 2 | 0.092 | 1.87 | 1.87 |
| Y15–Y21 | 3.751 | 2 | 0.092 | 1.88 | 1.88 |
| Y19–Y7 | 3.751 | 2 | 0.091 | 1.88 | 1.88 |
| Y14–Y26 | 3.752 | 2 | 0.102 | 1.80 | 1.95 |
| Y12–Y21 | 3.753 | 2 | 0.075 | 1.88 | 1.88 |
| Y13–Y2 | 3.754 | 2 | 0.101 | 1.88 | 1.88 |
| Y8–Y8 | 3.756 | 1 | 0.094 | 1.88 | 1.88 |
| Y19–Y23 | 3.757 | 2 | 0.092 | 1.88 | 1.88 |
| Y24–Y8 | 3.757 | 2 | 0.091 | 1.88 | 1.88 |
| Y15–Y4 | 3.761 | 2 | 0.108 | 1.88 | 1.88 |
| Y13–Y13 | 3.763 | 1 | 0.101 | 1.88 | 1.88 |
| Y17–Y5 | 3.763 | 2 | 0.087 | 1.88 | 1.88 |
| Y11–Y25 | 3.764 | 2 | 0.107 | 1.88 | 1.88 |
| Y21–Y21 | 3.764 | 1 | 0.075 | 1.88 | 1.88 |
| Y18–Y9 | 3.765 | 2 | 0.092 | 1.88 | 1.88 |
| Y23–Y6 | 3.772 | 2 | 0.109 | 1.89 | 1.89 |
| Y18–Y18 | 3.789 | 1 | 0.107 | 1.89 | 1.89 |
| Y19–Y19 | 3.789 | 1 | 0.073 | 1.89 | 1.89 |
| Y20–Y20 | 3.790 | 1 | 0.100 | 1.90 | 1.90 |
| Y14–Y3 | 3.791 | 2 | 0.095 | 1.90 | 1.90 |
| Y1–Y1 | 3.842 | 1 | 0.088 | 1.92 | 1.92 |
| Sr1–Al6 | 3.333 | 2 | 0.100 | 1.60 | 1.73 |
| Sr3–Al5 | 3.448 | 2 | 0.095 | 1.62 | 1.83 |
| Sr3–Al2 | 3.523 | 2 | 0.088 | 1.62 | 1.90 |
| Sr3–Y14 | 3.598 | 2 | 0.060 | 1.76 | 1.83 |
| Sr3–Y6 | 3.674 | 2 | 0.065 | 1.76 | 1.91 |
| Sr3–Y26 | 3.739 | 2 | 0.051 | 1.83 | 1.91 |
| Sr5–Y1 | 3.753 | 2 | 0.066 | 1.80 | 1.95 |
| Sr1–Y22 | 3.768 | 1 | 0.059 | 1.81 | 1.96 |
| Sr1–Y16 | 3.797 | 2 | 0.052 | 1.86 | 1.94 |
| Sr5–Y22 | 3.810 | 2 | 0.067 | 1.79 | 2.02 |
| Sr1–Y10 | 3.829 | 1 | 0.068 | 1.80 | 2.03 |
| Sr1–Y1 | 3.832 | 2 | 0.067 | 1.80 | 2.03 |
| Sr3–Y14 | 3.852 | 2 | 0.071 | 1.81 | 2.04 |
| Sr6–Y26 | 3.853 | 1 | 0.059 | 1.81 | 2.04 |
| Sr6–Y14 | 3.876 | 2 | 0.065 | 1.82 | 2.05 |
| Sr5–Y16 | 3.884 | 2 | 0.061 | 1.83 | 2.06 |
| Sr4–Y1 | 3.904 | 2 | 0.066 | 1.80 | 2.11 |
| Sr3–Y3 | 3.925 | 2 | 0.071 | 1.81 | 2.12 |
| Sr2–Y3 | 3.929 | 2 | 0.063 | 1.81 | 2.12 |
| Sr4–Y16 | 3.930 | 2 | 0.061 | 1.85 | 2.08 |
| Sr2–Y14 | 3.987 | 2 | 0.064 | 1.83 | 2.15 |
| Sr2–Y26 | 4.160 | 2 | 0.061 | 1.83 | 2.33 |
| Sr5–Y16 | 4.172 | 2 | 0.064 | 1.84 | 2.34 |
| Sr2–Sr2 | 3.725 | 1 | 0.049 | 1.86 | 1.86 |
| Sr4–Sr5 | 3.743 | 2 | 0.051 | 1.87 | 1.87 |
| Sr2–Sr6 | 3.789 | 2 | 0.049 | 1.89 | 1.89 |
| Sr4–Sr6 | 3.800 | 1 | 0.041 | 1.90 | 1.90 |
| Sr3–Sr3 | 3.819 | 1 | 0.037 | 1.91 | 1.91 |
| Sr2–Sr5 | 3.821 | 2 | 0.041 | 1.91 | 1.91 |
| Sr5–Sr5 | 3.821 | 1 | 0.051 | 1.91 | 1.91 |
| Sr5–Sr6 | 3.884 | 2 | 0.043 | 1.94 | 1.94 |
| Sr2–Sr3 | 3.982 | 2 | 0.045 | 1.99 | 1.99 |
| Sr2–Sr3 | 4.015 | 2 | 0.050 | 2.01 | 2.01 |
| Sr1–Sr4 | 4.041 | 1 | 0.047 | 1.98 | 2.06 |
| Sr2–Sr5 | 4.081 | 2 | 0.043 | 2.04 | 2.04 |
| Sr1–Sr5 | 4.085 | 2 | 0.051 | 2.04 | 2.04 |
| Sr1–Sr2 | 4.204 | 2 | 0.046 | 2.02 | 2.19 |
| Sr3–Sr6 | 4.263 | 2 | 0.053 | 2.09 | 2.17 |
| Sr2–Sr4 | 4.337 | 2 | 0.044 | 2.26 | 2.08 |
| Sr3–Sr4 | 4.370 | 2 | 0.045 | 2.05 | 2.32 |
| Sr3–Sr5 | 4.400 | 2 | 0.046 | 2.02 | 2.38 |

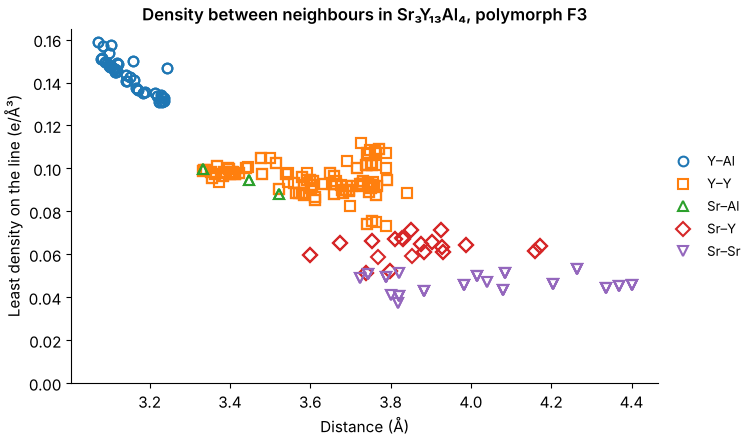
Ordering F3-3 (Cm). The least electron density on the straight line between each pair of neighbours, against their distance.

This is the density in e/Å³ along the densest contact of each pair of elements, against the share of the way from the first atom to the second.

| Share | Y–Al, 3.07 Å | Y–Y, 3.73 Å | Sr–Al, 3.33 Å | Sr–Y, 3.92 Å | Sr–Sr, 4.26 Å |
| --- | --- | --- | --- | --- | --- |
| 0.15 | 6.67 | 4.12 | 5.01 | 3.32 | 2.77 |
| 0.20 | 3.33 | 1.93 | 2.5 | 1.55 | 1.15 |
| 0.25 | 1.73 | 0.771 | 1.25 | 0.618 | 0.412 |
| 0.30 | 0.81 | 0.317 | 0.565 | 0.242 | 0.154 |
| 0.35 | 0.389 | 0.168 | 0.258 | 0.116 | 0.0776 |
| 0.40 | 0.223 | 0.124 | 0.139 | 0.0788 | 0.0577 |
| 0.45 | 0.168 | 0.114 | 0.103 | 0.0714 | 0.0537 |
| 0.50 | 0.159 | 0.112 | 0.102 | 0.0724 | 0.0534 |
| 0.55 | 0.169 | 0.114 | 0.116 | 0.0766 | 0.0539 |
| 0.60 | 0.187 | 0.124 | 0.138 | 0.0867 | 0.0577 |
| 0.65 | 0.208 | 0.168 | 0.165 | 0.119 | 0.076 |
| 0.70 | 0.235 | 0.317 | 0.195 | 0.231 | 0.149 |
| 0.75 | 0.323 | 0.771 | 0.251 | 0.594 | 0.401 |
| 0.80 | 0.821 | 1.93 | 0.538 | 1.61 | 1.13 |
| 0.85 | 3.67 | 4.12 | 2.44 | 3.71 | 2.76 |

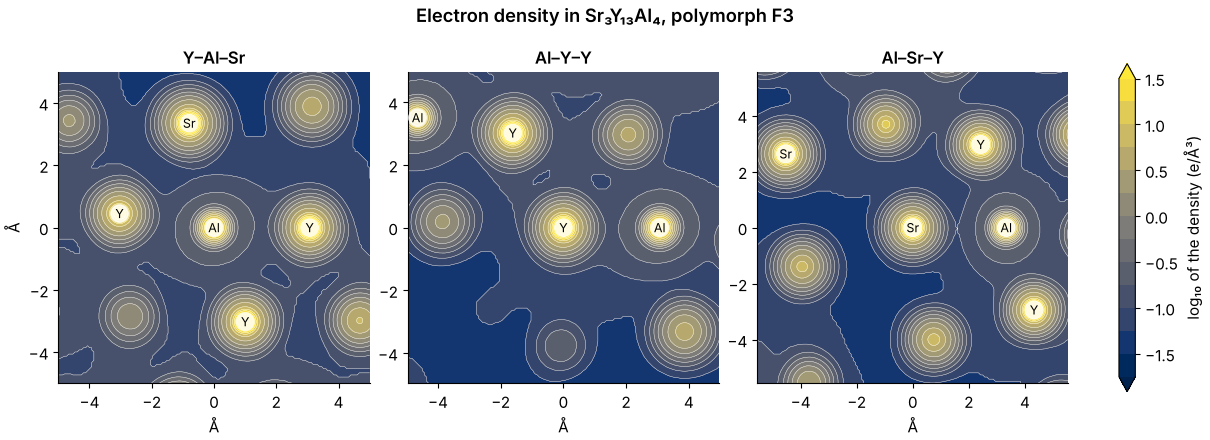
Ordering F3-3 (Cm). The density of all electrons in planes through Y–Al–Sr, Al–Y–Y and Al–Sr–Y, with contours a quarter of a decade apart. Atoms within 0.35 Å of a plane are labelled.

The electron localisation function, ELF, is near 1 where electrons pair, 0.5 in a uniform gas, and near 0 between closed shells. It was found from the smooth valence orbitals on a grid of 54×54×162 points, so it is only qualitative near a nucleus, and means nothing inside the cores. These are its values along the same lines.

| Share | Y–Al | Y–Y | Sr–Al | Sr–Y | Sr–Sr |
| --- | --- | --- | --- | --- | --- |
| 0.25 | 0.64 | 0.50 | 0.85 | 0.72 | 0.61 |
| 0.30 | 0.50 | 0.25 | 0.68 | 0.32 | 0.19 |
| 0.35 | 0.28 | 0.12 | 0.30 | 0.10 | 0.07 |
| 0.40 | 0.13 | 0.16 | 0.09 | 0.09 | 0.12 |
| 0.45 | 0.14 | 0.31 | 0.08 | 0.23 | 0.31 |
| 0.50 | 0.28 | 0.38 | 0.20 | 0.36 | 0.42 |
| 0.55 | 0.48 | 0.31 | 0.42 | 0.30 | 0.32 |
| 0.60 | 0.61 | 0.16 | 0.58 | 0.15 | 0.13 |
| 0.65 | 0.66 | 0.12 | 0.65 | 0.09 | 0.07 |
| 0.70 | 0.63 | 0.25 | 0.65 | 0.20 | 0.17 |
| 0.75 | 0.51 | 0.50 | 0.56 | 0.47 | 0.58 |

| Pair | Mean ELF where the density is least |
| --- | --- |
| Y–Al | 0.22 |
| Y–Y | 0.22 |
| Sr–Al | 0.13 |
| Sr–Y | 0.17 |
| Sr–Sr | 0.20 |

Only the outer shell of Al counts in this ELF, which raises it beside that element even where a bond is ionic. A high value there doesn't show covalent bonding.

Its maxima above 0.6 that lie over 0.45 Å from every nucleus mark bonding pairs, lone pairs, or the closed outer shell of an anion or a cation. One this close to a heavy atom can lie inside its core. In a void with almost no density the function is unreliable. This is the highest beside each site.

| Nearest site | ELF | Fractional position | Distance (Å) | Next nearest | Its distance (Å) |
| --- | --- | --- | --- | --- | --- |
| Sr6 | 0.89 | 0.944 0.963 0.796 | 0.66 | Y14 | 3.29 |
| Sr5 | 0.89 | 0.315 0.963 0.673 | 0.67 | Y1 | 3.17 |
| Sr2 | 0.89 | 0.259 0.648 0.765 | 0.70 | Sr5 | 3.42 |
| Sr3 | 0.89 | 0.463 0.870 0.827 | 0.71 | Y26 | 3.45 |
| Sr4 | 0.89 | 0.704 0.722 0.691 | 0.68 | Y16 | 3.34 |
| Sr1 | 0.89 | 0.352 0.444 0.642 | 0.70 | Y16 | 3.35 |
| Y16 | 0.85 | 0.833 0.167 0.580 | 2.09 | Y22 | 2.18 |
| Y26 | 0.85 | 0.056 0.056 0.895 | 2.11 | Y14 | 2.21 |
| Y9 | 0.83 | 0.556 0.556 0.000 | 2.12 | Y6 | 2.17 |
| Y24 | 0.83 | 0.019 0.019 0.494 | 2.13 | Y20 | 2.22 |
| Y19 | 0.83 | 0.889 0.222 0.000 | 2.14 | Y23 | 2.18 |
| Y21 | 0.83 | 0.130 0.796 0.235 | 2.17 | Y25 | 2.18 |
| Y12 | 0.82 | 0.463 0.463 0.235 | 2.17 | Y11 | 2.17 |
| Y8 | 0.82 | 0.352 0.685 0.494 | 2.15 | Y20 | 2.19 |
| Y18 | 0.82 | 0.259 0.259 0.068 | 2.17 | Y18 | 2.17 |
| Al8 | 0.82 | 0.130 0.130 0.278 | 1.25 | Y21 | 2.62 |
| Y4 | 0.82 | 0.111 0.444 0.179 | 2.15 | Y15 | 2.15 |
| Al3 | 0.82 | 0.463 0.796 0.278 | 1.27 | Y21 | 2.62 |
| Al5 | 0.82 | 0.111 0.444 0.994 | 1.31 | Y19 | 2.64 |
| Al2 | 0.82 | 0.778 0.778 0.994 | 1.29 | Y19 | 2.66 |
| Al6 | 0.81 | 0.185 0.537 0.549 | 1.30 | Y20 | 2.50 |
| Y13 | 0.81 | 0.981 0.963 0.340 | 2.12 | Y5 | 2.17 |
| Al1 | 0.80 | 0.778 0.444 0.136 | 1.26 | Y18 | 2.59 |
| Al7 | 0.80 | 0.111 0.111 0.136 | 1.25 | Y18 | 2.61 |
| Y2 | 0.80 | 0.667 0.667 0.407 | 2.10 | Y8 | 2.21 |
| Al4 | 0.80 | 0.852 0.852 0.549 | 1.19 | Y16 | 2.61 |
| Y10 | 0.78 | 0.333 0.333 0.426 | 2.05 | Y17 | 2.20 |
| Y20 | 0.76 | 0.000 0.667 0.426 | 2.08 | Y5 | 2.20 |
| Y1 | 0.75 | 0.500 0.500 0.574 | 2.25 | Y1 | 2.25 |
| Y6 | 0.74 | 0.500 0.815 0.969 | 0.49 | Al2 | 2.66 |
| Y5 | 0.73 | 0.796 0.870 0.377 | 0.46 | Al3 | 2.86 |
| Y17 | 0.73 | 0.537 0.130 0.377 | 0.46 | Al3 | 2.87 |
| Y14 | 0.64 | 0.037 0.704 0.821 | 2.34 | Sr2 | 2.40 |

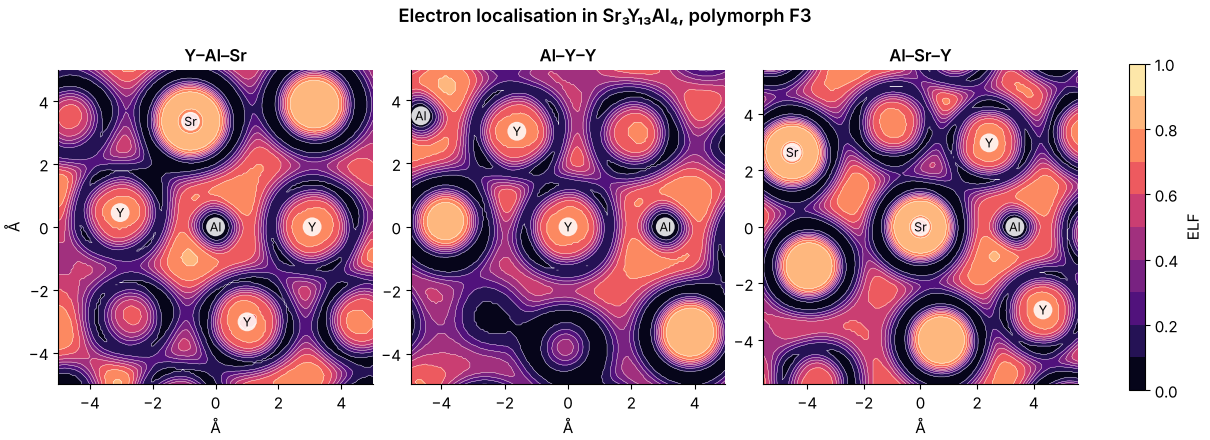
Ordering F3-3 (Cm). The electron localisation function of the valence electrons in planes through Y–Al–Sr, Al–Y–Y and Al–Sr–Y. Atoms within 0.35 Å of a plane are labelled, and values inside their cores mean nothing. Any specks or ragged edges where the density is low are numerical noise.

VASP averages an electron's electrostatic energy in the smooth density over a small sphere round each nucleus. Between atoms of one element, a lower energy tends to bind the core electrons more tightly. It isn't a core level, which also feels exchange and correlation, and the true shape of the atom's own shells inside its sphere. So calculated core levels can split by more or less. These are VASP's values in eV, with the atoms in order of atomic number.

```
 average (electrostatic) potential at core
       1 -79.2537       2 -79.2362       3 -79.3003       4 -79.2852       5 -79.2537
       6 -79.2348       7 -79.3003       8 -79.3249       9 -79.2550      10 -79.2348
      11 -79.2939      12 -79.3249      13 -63.0816      14 -63.6336      15 -63.1673
      16 -63.5349      17 -63.6336      18 -63.1673      19 -63.5166      20 -63.5699
      21 -63.5166      22 -41.4918      23 -41.3916      24 -41.5804      25 -41.2430
      26 -41.5510      27 -41.2566      28 -41.2650      29 -41.5076      30 -41.5421
      31 -41.4271      32 -41.2479      33 -41.5190      34 -41.4918      35 -41.4056
      36 -41.5987      37 -41.2470      38 -41.9258      39 -41.5422      40 -41.2566
      41 -41.2799      42 -41.5076      43 -41.5144      44 -41.3493      45 -41.2479
      46 -41.5212      47 -41.4745      48 -41.4056      49 -41.5987      50 -41.2470
      51 -41.9258      52 -41.5422      53 -41.2058      54 -41.2799      55 -41.4826
      56 -41.5144      57 -41.3493      58 -41.2391      59 -42.0397      60 -41.5212
```

| Site | Energy at the core (eV) | Below the element's mean (eV) | Madelung potential of the Bader charges (V) |
| --- | --- | --- | --- |
| Sr1 | -63.082 | -0.34 | -6.74 |
| Sr2 | -63.634 | +0.21 | +6.59 |
| Sr3 | -63.167 | -0.26 | +0.07 |
| Sr4 | -63.535 | +0.11 | +3.52 |
| Sr5 | -63.517 | +0.09 | +3.10 |
| Sr6 | -63.570 | +0.15 | +5.89 |
| Y1 | -41.492 | +0.04 | -7.26 |
| Y2 | -41.392 | -0.06 | -4.75 |
| Y3 | -41.580 | +0.13 | +0.02 |
| Y4 | -41.243 | -0.21 | -4.75 |
| Y5 | -41.551 | +0.10 | -6.76 |
| Y6 | -41.257 | -0.20 | -4.33 |
| Y7 | -41.265 | -0.19 | -4.55 |
| Y8 | -41.508 | +0.05 | -9.06 |
| Y9 | -41.542 | +0.09 | -10.13 |
| Y10 | -41.427 | -0.03 | -8.03 |
| Y11 | -41.248 | -0.21 | -4.78 |
| Y12 | -41.519 | +0.06 | -10.45 |
| Y13 | -41.406 | -0.05 | -4.70 |
| Y14 | -41.599 | +0.14 | -0.36 |
| Y15 | -41.247 | -0.21 | -4.65 |
| Y16 | -41.926 | +0.47 | -2.26 |
| Y17 | -41.542 | +0.09 | -6.75 |
| Y18 | -41.280 | -0.17 | -4.82 |
| Y19 | -41.514 | +0.06 | -10.05 |
| Y20 | -41.349 | -0.11 | -9.70 |
| Y21 | -41.521 | +0.07 | -10.44 |
| Y22 | -41.474 | +0.02 | -7.03 |
| Y23 | -41.206 | -0.25 | -4.87 |
| Y24 | -41.483 | +0.03 | -9.18 |
| Y25 | -41.239 | -0.22 | -4.76 |
| Y26 | -42.040 | +0.58 | +4.39 |
| Al1 | -79.254 | -0.02 | +14.21 |
| Al2 | -79.236 | -0.04 | +13.29 |
| Al3 | -79.300 | +0.03 | +11.63 |
| Al4 | -79.285 | +0.01 | +5.00 |
| Al5 | -79.235 | -0.04 | +12.29 |
| Al6 | -79.325 | +0.05 | +5.76 |
| Al7 | -79.255 | -0.02 | +14.08 |
| Al8 | -79.294 | +0.02 | +11.78 |

The Madelung potentials are Ewald sums over point charges at the other nuclei. A higher one binds electrons more tightly, but it leaves out the atom's own charge and the shapes of its neighbours, so it need not follow small shifts. Their energy, E = ½ Σ qV, is -3.61 eV per atom with the Bader charges.

### Means over the orderings

The weights are scaled to add to one: 0.985 and 0.015. The spread is the weighted standard deviation.

| Element | Bader charge (e) | Spread between orderings (e) | Volume (Å³) |
| --- | --- | --- | --- |
| Sr | +0.734 | 0.001 | 32.64 |
| Y | +0.579 | 0.003 | 28.44 |
| Al | -2.157 | 0.002 | 39.18 |

| Pair | Distance (Å) | Least density (e/Å³) | Orderings that have it |
| --- | --- | --- | --- |
| Y–Al | 3.139 | 0.144 | F3-1 (Cm) and F3-3 (Cm) |
| Y–Y | 3.628 | 0.094 | F3-1 (Cm) and F3-3 (Cm) |
| Sr–Al | 3.503 | 0.092 | F3-1 (Cm) and F3-3 (Cm) |
| Sr–Y | 3.927 | 0.064 | F3-1 (Cm) and F3-3 (Cm) |
| Sr–Sr | 4.048 | 0.046 | F3-1 (Cm) and F3-3 (Cm) |

Maxima of the density away from the nuclei hold 0.055 electrons per atom, which are counted for no atom.

## Thermal expansion and heat capacity of polymorph F3

The phonons here are calculated in the learned interatomic potential that was used for the structure search.

A harmonic crystal doesn't expand. A real one does because its frequencies change with strain, so that straining it can lower the phonons' free energy at the cost of some elastic energy. Two routes are taken. The first expands to first order about the static structure, which gives every direction. The second finds the least of the free energy over several volumes, which also gives the bulk modulus against temperature, but it keeps the static shape of the cell at each volume. Neither includes the change of frequency that the phonons' own amplitudes bring.

Polymorph F3's values are those of ordering F3-1 (Cm, 20 atoms) alone. It stands for 98% of the weight at 300 K, which is its own and that of any other orderings that weren't calculated and are assigned to it. It is periodic, so disorder among the sites isn't included.

### Polymorph F3

The ordering (Cm, 20 atoms) was taken from DFT and relaxed again in the learned potential, since phonons need a structure at rest in the forces that are used. Its volume went from 31.725 to 31.234 Å³ per atom, a change of −1.5%, and the furthest that an atom moved within the cell was 0.141 Å. The conventional cell is then a = 12.630, b = 3.727 and c = 26.609 Å, with α = 90.0°, β = 94.2° and γ = 90.0°.

The force constants come from moving each of the 20 atoms of the primitive cell by ±0.02 Å along three axes, in a supercell of 1400 atoms whose shortest repeat is 37.3 Å. On a mesh of 22×12×2 wave vectors, which avoids Γ, the frequencies reach 7.89 THz and average 3.83 THz. The lowest is 0.26 THz, so none is imaginary.

The mesh's modes are spread as follows, per atom of the crystal. Each mode is divided among the elements by their shares of its kinetic energy.

| Frequency (THz) | All | Al | Sr | Y |
| --- | --- | --- | --- | --- |
| 0.00 to 0.26 | 0.0004 | 0.0000 | 0.0001 | 0.0003 |
| 0.26 to 0.53 | 0.0030 | 0.0002 | 0.0005 | 0.0023 |
| 0.53 to 0.79 | 0.0104 | 0.0006 | 0.0034 | 0.0064 |
| 0.79 to 1.05 | 0.0237 | 0.0013 | 0.0096 | 0.0128 |
| 1.05 to 1.32 | 0.0555 | 0.0024 | 0.0294 | 0.0237 |
| 1.32 to 1.58 | 0.0731 | 0.0042 | 0.0269 | 0.0421 |
| 1.58 to 1.84 | 0.1144 | 0.0071 | 0.0348 | 0.0725 |
| 1.84 to 2.10 | 0.1483 | 0.0094 | 0.0436 | 0.0953 |
| 2.10 to 2.37 | 0.1941 | 0.0125 | 0.0476 | 0.1341 |
| 2.37 to 2.63 | 0.2045 | 0.0107 | 0.0420 | 0.1518 |
| 2.63 to 2.89 | 0.2112 | 0.0093 | 0.0374 | 0.1644 |
| 2.89 to 3.16 | 0.2085 | 0.0086 | 0.0378 | 0.1621 |
| 3.16 to 3.42 | 0.2193 | 0.0073 | 0.0388 | 0.1733 |
| 3.42 to 3.68 | 0.2089 | 0.0063 | 0.0388 | 0.1638 |
| 3.68 to 3.95 | 0.1983 | 0.0052 | 0.0308 | 0.1624 |
| 3.95 to 4.21 | 0.2030 | 0.0034 | 0.0171 | 0.1825 |
| 4.21 to 4.47 | 0.1515 | 0.0022 | 0.0073 | 0.1420 |
| 4.47 to 4.73 | 0.0835 | 0.0011 | 0.0025 | 0.0799 |
| 4.73 to 5.00 | 0.0652 | 0.0009 | 0.0003 | 0.0639 |
| 5.00 to 5.26 | 0.0231 | 0.0002 | 0.0001 | 0.0229 |
| 5.52 to 5.79 | 0.0216 | 0.0195 | 0.0004 | 0.0018 |
| 5.79 to 6.05 | 0.0631 | 0.0536 | 0.0005 | 0.0089 |
| 6.05 to 6.31 | 0.0328 | 0.0273 | 0.0000 | 0.0054 |
| 6.31 to 6.58 | 0.0326 | 0.0267 | 0.0000 | 0.0058 |
| 6.58 to 6.84 | 0.0746 | 0.0629 | 0.0000 | 0.0117 |
| 6.84 to 7.10 | 0.1481 | 0.1272 | 0.0001 | 0.0208 |
| 7.10 to 7.36 | 0.1403 | 0.1180 | 0.0001 | 0.0223 |
| 7.36 to 7.63 | 0.0559 | 0.0466 | 0.0001 | 0.0092 |
| 7.63 to 7.89 | 0.0311 | 0.0254 | 0.0000 | 0.0056 |

#### Heat capacity and entropy

With x = hν/kT, a mode adds k·x²eˣ/(eˣ − 1)² to the heat capacity, k[x/(eˣ − 1) − ln(1 − e⁻ˣ)] to the entropy, and hν/2 + kT ln(1 − e⁻ˣ) to the free energy. These are averaged over the mesh, and given per atom. The mean square frequency is 17.80 THz², which corresponds to a Debye temperature of (h/k)·√(5⟨ν²⟩/3) = 261 K.

| T (K) | Free energy (meV) | Energy (meV) | Entropy (k) | Cv (k) | Cv (J/(g K)) |
| --- | --- | --- | --- | --- | --- |
| 0 | 23.76 | 23.76 | 0.0000 | 0.0000 | 0.0000 |
| 30 | 23.60 | 24.19 | 0.2300 | 0.5782 | 0.0630 |
| 40 | 23.31 | 24.86 | 0.4482 | 0.9533 | 0.1038 |
| 50 | 22.82 | 25.83 | 0.6977 | 1.2863 | 0.1401 |
| 75 | 20.62 | 29.30 | 1.3434 | 1.8888 | 0.2057 |
| 100 | 17.07 | 33.79 | 1.9406 | 2.2493 | 0.2450 |
| 125 | 12.31 | 38.89 | 2.4680 | 2.4691 | 0.2690 |
| 150 | 6.48 | 44.37 | 2.9315 | 2.6087 | 0.2842 |
| 200 | −7.88 | 55.99 | 3.7062 | 2.7655 | 0.3012 |
| 250 | −25.25 | 68.10 | 4.3327 | 2.8452 | 0.3099 |
| 300 | −45.07 | 80.46 | 4.8558 | 2.8906 | 0.3149 |
| 350 | −66.98 | 92.98 | 5.3037 | 2.9188 | 0.3179 |
| 400 | −90.70 | 105.60 | 5.6948 | 2.9374 | 0.3200 |
| 450 | −115.99 | 118.28 | 6.0415 | 2.9503 | 0.3214 |
| 500 | −142.71 | 131.02 | 6.3529 | 2.9596 | 0.3224 |
| 600 | −199.85 | 156.58 | 6.8937 | 2.9718 | 0.3237 |
| 700 | −261.28 | 182.22 | 7.3524 | 2.9792 | 0.3245 |
| 800 | −326.39 | 207.92 | 7.7505 | 2.9841 | 0.3251 |
| 900 | −394.73 | 233.65 | 8.1022 | 2.9874 | 0.3254 |
| 1000 | −465.93 | 259.40 | 8.4171 | 2.9898 | 0.3257 |

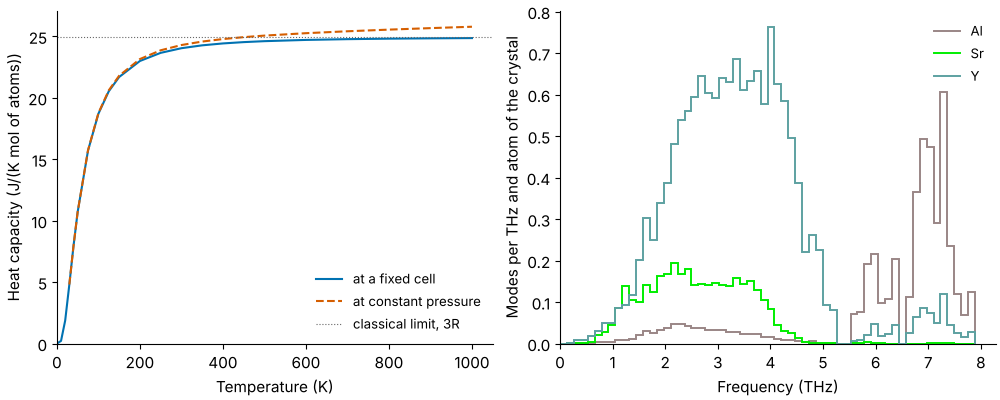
The lattice's heat capacity in F3 (left), and the density of the phonons from which it comes, divided among the elements by their shares of each mode's kinetic energy (right).

#### Stiffness

The cell was strained by ±0.6% in each of the six Voigt directions, with shears as engineering strains, and its atoms were relaxed each time. x, y and z are the Cartesian axes in which the conventional cell's unit vectors are a = (−1.000, 0.000, 0.000), b = (0.000, 1.000, 0.000), c = (0.073, 0.000, −0.997). Stresses are in GPa, and positive in tension.

| Strain | xx | yy | zz | yz | xz | xy | Energy (meV/atom) | Largest shift (Å) |
| --- | --- | --- | --- | --- | --- | --- | --- | --- |
| +xx | 0.420 | 0.170 | 0.117 | 0.000 | −0.046 | 0.000 | 0.247 | 0.016 |
| −xx | −0.428 | −0.174 | −0.121 | 0.000 | 0.047 | 0.000 | 0.249 | 0.016 |
| +yy | 0.171 | 0.401 | 0.140 | 0.000 | 0.004 | 0.000 | 0.236 | 0.016 |
| −yy | −0.172 | −0.417 | −0.145 | 0.000 | −0.006 | 0.000 | 0.242 | 0.017 |
| +zz | 0.118 | 0.138 | 0.349 | 0.000 | 0.038 | 0.000 | 0.206 | 0.017 |
| −zz | −0.120 | −0.146 | −0.364 | 0.000 | −0.042 | 0.000 | 0.212 | 0.016 |
| +yz | −0.001 | 0.000 | −0.003 | 0.124 | 0.000 | −0.025 | 0.072 | 0.033 |
| −yz | −0.001 | 0.000 | −0.003 | −0.124 | 0.000 | 0.025 | 0.072 | 0.033 |
| +xz | −0.045 | 0.004 | 0.040 | 0.000 | 0.111 | 0.000 | 0.065 | 0.024 |
| −xz | 0.046 | −0.005 | −0.040 | 0.000 | −0.110 | 0.000 | 0.064 | 0.025 |
| +xy | −0.002 | −0.001 | −0.001 | −0.025 | 0.000 | 0.221 | 0.129 | 0.007 |
| −xy | −0.002 | −0.001 | −0.001 | 0.025 | 0.000 | −0.221 | 0.129 | 0.007 |

Each column of the stiffness is the difference between two such stresses over 0.012. So C₁₁ = (0.420 − (−0.428))/0.012 = 70.7 GPa. Making the matrix symmetric and giving it the relaxed structure's symmetry changes no entry by more than 0.1 GPa.

| C (GPa) | xx | yy | zz | yz | xz | xy |
| --- | --- | --- | --- | --- | --- | --- |
| xx | 70.7 | 28.7 | 19.9 | 0.0 | −7.7 | 0.0 |
| yy | 28.7 | 68.2 | 23.7 | 0.0 | 0.8 | 0.0 |
| zz | 19.9 | 23.7 | 59.5 | 0.0 | 6.7 | 0.0 |
| yz | 0.0 | 0.0 | 0.0 | 20.6 | 0.0 | −4.1 |
| xz | −7.7 | 0.8 | 6.7 | 0.0 | 18.4 | 0.0 |
| xy | 0.0 | 0.0 | 0.0 | −4.1 | 0.0 | 36.8 |

Its least eigenvalue is 14.9 GPa, so it resists every strain. Its inverse is the compliance S, and one over the sum of S's upper left nine entries is the static bulk modulus under even pressure, 37.6 GPa.

#### Grüneisen parameters

The force constants were calculated again in each of the twelve strained cells. A mode with eigenvector e and angular frequency ω then has γᵢ = −⟨e|∂D/∂εᵢ|e⟩/(2ω²) = −∂ln ω/∂εᵢ, where D is the dynamical matrix, and its volume parameter is the mean of γ along x, y and z. The optical modes at Γ are these. Each tensor is given the relaxed structure's symmetry, since a supercell can have less. Modes within 0.005 THz share their mean.

| Mode | THz | Mostly | γ xx | γ yy | γ zz | γ volume |
| --- | --- | --- | --- | --- | --- | --- |
| 4 | 0.68 | Y 84% | 0.56 | 0.09 | −0.21 | 0.15 |
| 5 | 0.82 | Y 71% | 0.78 | 0.38 | 3.08 | 1.41 |
| 6 | 0.90 | Y 67% | 1.41 | −0.24 | 0.57 | 0.58 |
| 7 | 1.09 | Sr 64% | 0.91 | 0.10 | 2.99 | 1.33 |
| 8 | 1.32 | Y 78% | 0.60 | 1.06 | 3.70 | 1.79 |
| 9 | 1.32 | Sr 82% | 2.13 | −0.83 | 3.01 | 1.44 |
| 10 | 1.51 | Y 63% | 1.74 | −0.16 | 0.74 | 0.77 |
| 11 | 1.61 | Y 51% | 0.25 | 0.42 | 2.42 | 1.03 |
| 12 | 1.68 | Sr 66% | 1.34 | 0.14 | 2.99 | 1.49 |
| 13 | 1.74 | Y 58% | 2.12 | −0.64 | 0.34 | 0.61 |
| 14 | 1.82 | Y 62% | 1.04 | −0.07 | 1.93 | 0.97 |
| 15 | 2.15 | Y 82% | −0.29 | −1.29 | 0.78 | −0.26 |
| 16 | 2.31 | Y 92% | 0.75 | 0.61 | 1.38 | 0.91 |
| 17 | 2.33 | Y 81% | 0.66 | −1.82 | 1.35 | 0.06 |
| 18 | 2.44 | Y 81% | 1.20 | 0.90 | 0.79 | 0.96 |
| 19 | 2.44 | Y 58% | 1.20 | 0.90 | 0.79 | 0.96 |
| 20 | 2.50 | Y 61% | 1.25 | 1.19 | 3.37 | 1.94 |
| 21 | 2.57 | Y 99% | 0.87 | 1.67 | 0.83 | 1.13 |
| 22 | 2.63 | Y 87% | 0.41 | −0.14 | 1.54 | 0.60 |
| 23 | 2.65 | Y 97% | 0.95 | 0.68 | 0.81 | 0.81 |
| 24 | 2.69 | Y 86% | 1.03 | 0.60 | 0.66 | 0.76 |
| 25 | 2.81 | Sr 54% | 0.58 | 0.64 | 2.71 | 1.31 |
| 26 | 2.89 | Y 75% | 0.71 | 0.34 | 1.57 | 0.87 |
| 27 | 2.91 | Y 98% | 0.86 | 0.47 | 1.04 | 0.79 |
| 28 | 3.02 | Y 55% | 0.99 | 0.77 | 1.50 | 1.09 |
| 29 | 3.06 | Y 99% | 0.21 | 0.85 | 1.20 | 0.75 |
| 30 | 3.29 | Y 66% | 0.85 | 0.62 | 2.33 | 1.27 |
| 31 | 3.40 | Y 70% | 1.46 | 0.76 | 1.13 | 1.12 |
| 32 | 3.43 | Y 70% | 1.09 | 0.54 | 1.72 | 1.12 |
| 33 | 3.57 | Y 99% | 1.25 | 0.18 | 0.68 | 0.71 |
| 34 | 3.58 | Y 87% | 1.38 | 0.06 | 0.84 | 0.76 |
| 35 | 3.69 | Y 100% | 1.30 | 0.34 | 0.70 | 0.78 |
| 36 | 3.70 | Y 89% | 0.18 | −0.09 | 2.30 | 0.80 |
| 37 | 3.76 | Y 66% | 1.96 | 0.41 | 1.17 | 1.18 |
| 38 | 3.90 | Y 87% | 1.88 | 0.31 | 0.82 | 1.00 |
| 39 | 3.94 | Y 99% | 1.03 | 0.17 | 0.72 | 0.64 |
| 40 | 4.03 | Y 86% | 1.57 | 0.60 | 0.67 | 0.94 |
| 41 | 4.07 | Y 94% | 1.91 | 0.91 | 0.76 | 1.19 |
| 42 | 4.17 | Y 95% | 1.76 | 0.53 | 0.75 | 1.01 |
| 43 | 4.21 | Y 95% | 1.14 | 0.56 | 0.88 | 0.86 |
| 44 | 4.29 | Y 100% | 0.86 | 0.20 | 0.62 | 0.56 |
| 45 | 4.47 | Y 95% | 2.18 | 0.61 | 0.86 | 1.22 |
| 46 | 4.53 | Y 95% | 1.21 | 0.26 | 1.48 | 0.98 |
| 47 | 4.66 | Y 95% | 0.83 | 0.37 | 1.41 | 0.87 |
| 48 | 5.16 | Y 98% | 0.36 | 0.12 | 1.44 | 0.64 |
| 49 | 5.58 | Al 92% | −0.05 | 1.56 | 2.15 | 1.22 |
| 50 | 5.98 | Al 76% | 0.33 | 1.65 | 1.92 | 1.30 |
| 51 | 6.34 | Al 74% | 0.08 | 1.74 | 1.87 | 1.23 |
| 52 | 6.65 | Al 81% | 1.85 | 1.92 | 0.32 | 1.36 |
| 53 | 6.79 | Al 81% | 0.39 | 1.86 | 1.25 | 1.17 |
| 54 | 6.81 | Al 92% | 1.26 | 1.12 | 1.04 | 1.14 |
| 55 | 6.87 | Al 81% | 1.07 | 1.07 | 0.36 | 0.83 |
| 56 | 6.92 | Al 92% | 1.34 | 1.28 | 0.84 | 1.15 |
| 57 | 6.97 | Al 91% | 1.34 | 1.40 | 0.90 | 1.21 |
| 58 | 7.04 | Al 93% | 1.17 | 1.41 | 0.78 | 1.12 |
| 59 | 7.13 | Al 83% | 1.02 | 1.82 | 0.07 | 0.97 |
| 60 | 7.22 | Al 82% | 1.59 | 1.82 | 0.15 | 1.19 |

Over the whole mesh, with the branches numbered by frequency at each wave vector:

| Branch | Range (THz) | Mean γ | Its standard deviation | Heat capacity at 300 K (k) | Mostly |
| --- | --- | --- | --- | --- | --- |
| 1 | 0.26 to 1.51 | 1.92 | 0.99 | 0.997 | Sr 69% |
| 2 | 0.30 to 1.68 | 0.72 | 0.29 | 0.996 | Y 75% |
| 3 | 0.47 to 2.03 | 0.85 | 0.31 | 0.995 | Y 64% |
| 4 | 0.58 to 2.08 | 1.03 | 0.30 | 0.994 | Y 60% |
| 5 | 0.75 to 2.13 | 0.99 | 0.26 | 0.994 | Y 60% |
| 6 | 0.94 to 2.23 | 0.86 | 0.28 | 0.993 | Y 63% |
| 7 | 1.07 to 2.34 | 0.84 | 0.24 | 0.992 | Y 64% |
| 8 | 1.19 to 2.38 | 0.77 | 0.25 | 0.991 | Y 67% |
| 9 | 1.35 to 2.44 | 0.79 | 0.22 | 0.991 | Y 67% |
| 10 | 1.43 to 2.50 | 0.82 | 0.22 | 0.990 | Y 65% |
| 11 | 1.62 to 2.57 | 0.86 | 0.19 | 0.990 | Y 66% |
| 12 | 1.73 to 2.62 | 0.82 | 0.18 | 0.989 | Y 69% |
| 13 | 1.83 to 2.66 | 0.81 | 0.14 | 0.988 | Y 71% |
| 14 | 1.89 to 2.73 | 0.80 | 0.15 | 0.987 | Y 75% |
| 15 | 2.10 to 2.78 | 0.78 | 0.18 | 0.987 | Y 76% |
| 16 | 2.21 to 2.83 | 0.84 | 0.14 | 0.986 | Y 76% |
| 17 | 2.30 to 2.89 | 0.77 | 0.20 | 0.985 | Y 76% |
| 18 | 2.36 to 2.96 | 0.85 | 0.12 | 0.985 | Y 77% |
| 19 | 2.43 to 3.07 | 0.87 | 0.09 | 0.984 | Y 77% |
| 20 | 2.48 to 3.09 | 0.87 | 0.10 | 0.983 | Y 75% |
| 21 | 2.56 to 3.14 | 0.92 | 0.11 | 0.982 | Y 76% |
| 22 | 2.60 to 3.21 | 0.93 | 0.11 | 0.982 | Y 77% |
| 23 | 2.66 to 3.27 | 0.97 | 0.11 | 0.981 | Y 76% |
| 24 | 2.70 to 3.33 | 0.97 | 0.13 | 0.980 | Y 77% |
| 25 | 2.76 to 3.39 | 1.00 | 0.12 | 0.979 | Y 78% |
| 26 | 2.81 to 3.46 | 0.97 | 0.12 | 0.979 | Y 80% |
| 27 | 2.89 to 3.53 | 1.00 | 0.13 | 0.978 | Y 81% |
| 28 | 2.95 to 3.60 | 1.02 | 0.12 | 0.977 | Y 81% |
| 29 | 3.02 to 3.64 | 1.02 | 0.11 | 0.976 | Y 79% |
| 30 | 3.09 to 3.70 | 1.05 | 0.11 | 0.975 | Y 77% |
| 31 | 3.17 to 3.79 | 1.10 | 0.10 | 0.974 | Y 73% |
| 32 | 3.21 to 3.82 | 1.11 | 0.14 | 0.974 | Y 72% |
| 33 | 3.31 to 3.90 | 1.09 | 0.12 | 0.973 | Y 74% |
| 34 | 3.37 to 3.95 | 1.10 | 0.13 | 0.972 | Y 79% |
| 35 | 3.43 to 3.99 | 1.14 | 0.13 | 0.971 | Y 82% |
| 36 | 3.47 to 4.03 | 1.08 | 0.11 | 0.970 | Y 81% |
| 37 | 3.55 to 4.09 | 1.10 | 0.10 | 0.969 | Y 88% |
| 38 | 3.57 to 4.14 | 1.07 | 0.06 | 0.968 | Y 88% |
| 39 | 3.71 to 4.22 | 1.03 | 0.12 | 0.967 | Y 91% |
| 40 | 3.82 to 4.25 | 1.06 | 0.07 | 0.966 | Y 91% |
| 41 | 3.90 to 4.29 | 1.07 | 0.05 | 0.965 | Y 92% |
| 42 | 3.96 to 4.33 | 1.05 | 0.11 | 0.963 | Y 95% |
| 43 | 4.04 to 4.38 | 1.01 | 0.13 | 0.962 | Y 95% |
| 44 | 4.13 to 4.45 | 0.91 | 0.08 | 0.961 | Y 93% |
| 45 | 4.35 to 4.56 | 0.96 | 0.07 | 0.959 | Y 95% |
| 46 | 4.50 to 4.63 | 0.92 | 0.04 | 0.957 | Y 96% |
| 47 | 4.67 to 4.89 | 0.84 | 0.04 | 0.952 | Y 97% |
| 48 | 4.87 to 5.19 | 0.76 | 0.13 | 0.948 | Y 99% |
| 49 | 5.59 to 5.85 | 1.26 | 0.03 | 0.932 | Al 90% |
| 50 | 5.95 to 6.15 | 1.33 | 0.04 | 0.926 | Al 83% |
| 51 | 6.29 to 6.44 | 1.14 | 0.04 | 0.918 | Al 82% |
| 52 | 6.65 to 6.79 | 1.33 | 0.01 | 0.909 | Al 84% |
| 53 | 6.79 to 6.92 | 1.16 | 0.03 | 0.905 | Al 84% |
| 54 | 6.80 to 7.03 | 0.99 | 0.09 | 0.903 | Al 86% |
| 55 | 6.88 to 7.31 | 1.08 | 0.10 | 0.899 | Al 85% |
| 56 | 6.92 to 7.38 | 1.13 | 0.05 | 0.898 | Al 86% |
| 57 | 6.95 to 7.49 | 1.14 | 0.07 | 0.896 | Al 86% |
| 58 | 7.03 to 7.60 | 1.09 | 0.05 | 0.894 | Al 86% |
| 59 | 7.13 to 7.86 | 1.10 | 0.07 | 0.890 | Al 81% |
| 60 | 7.22 to 7.89 | 1.06 | 0.09 | 0.888 | Al 82% |

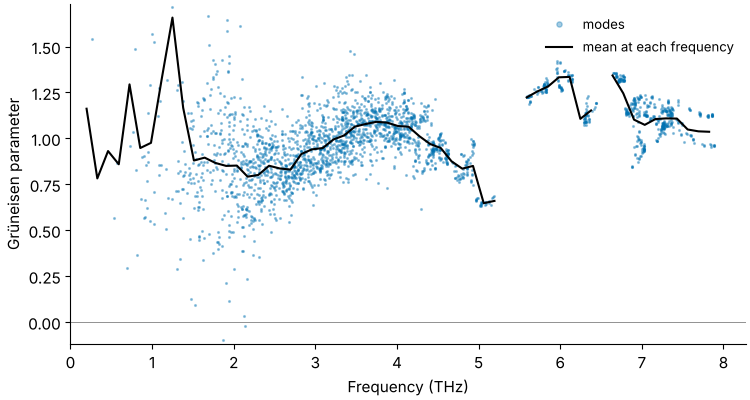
The volume Grüneisen parameters of 2,500 modes of F3 picked at random from the mesh, of which 23 lie outside the plot. A positive one softens as the crystal swells. Modes with a negative one hold 0.1% of the heat capacity at 300 K.

#### Expansion to first order

Warming at a fixed cell builds up a thermal pressure, positive in compression, whose slope with temperature is Σ c·γᵢ/V over the modes, where c is a mode's heat capacity. Letting the cell yield turns that into α = S·Σ c·γ/V. At 300 K, Cv = 2.8906 k per atom and V = 31.234 Å³ per atom, so Cv/V = 1.2778 MPa/K.

| Direction | γ, weighted by heat capacity | Thermal pressure's slope (MPa/K) | α (10⁻⁶/K) |
| --- | --- | --- | --- |
| xx | 0.812 | 1.038 | 5.49 |
| yy | 1.152 | 1.471 | 14.39 |
| zz | 1.024 | 1.309 | 13.87 |
| yz | 0.000 | 0.000 | 0.00 |
| xz | 0.120 | 0.154 | 4.99 |
| xy | 0.000 | 0.000 | 0.00 |

The first three add up to a volume coefficient of 33.7×10⁻⁶/K, and the shears are engineering strains. The tensor's principal values are 4.8, 14.4, 14.6×10⁻⁶/K. Zero-point motion alone swells the static cell by 0.33% in volume. The heat capacity at constant pressure adds T·V·α·C·α, which is 0.0311 k per atom at 300 K.

| T (K) | γ = αBV/Cv | α along a (10⁻⁶/K) | along b | along c | α volume | Volume over the static one (%) | Cp (J/(K mol of atoms)) |
| --- | --- | --- | --- | --- | --- | --- | --- |
| 30 | 0.982 | −0.47 | 2.97 | 4.15 | 6.68 | 0.335 | 4.808 |
| 40 | 0.971 | 0.09 | 4.74 | 5.99 | 10.89 | 0.343 | 7.930 |
| 50 | 0.971 | 0.81 | 6.27 | 7.51 | 14.69 | 0.356 | 10.704 |
| 75 | 0.978 | 2.39 | 9.11 | 10.02 | 21.72 | 0.402 | 15.731 |
| 100 | 0.983 | 3.45 | 10.93 | 11.37 | 26.01 | 0.463 | 18.753 |
| 125 | 0.986 | 4.12 | 12.08 | 12.13 | 28.65 | 0.531 | 20.607 |
| 150 | 0.988 | 4.57 | 12.83 | 12.59 | 30.33 | 0.605 | 21.795 |
| 200 | 0.991 | 5.07 | 13.69 | 13.09 | 32.23 | 0.762 | 23.151 |
| 250 | 0.992 | 5.34 | 14.14 | 13.33 | 33.20 | 0.926 | 23.865 |
| 300 | 0.992 | 5.49 | 14.39 | 13.47 | 33.75 | 1.093 | 24.292 |
| 350 | 0.993 | 5.58 | 14.55 | 13.55 | 34.09 | 1.263 | 24.576 |
| 400 | 0.993 | 5.64 | 14.65 | 13.60 | 34.32 | 1.434 | 24.779 |
| 450 | 0.993 | 5.69 | 14.72 | 13.64 | 34.47 | 1.606 | 24.934 |
| 500 | 0.993 | 5.72 | 14.78 | 13.67 | 34.59 | 1.779 | 25.060 |
| 600 | 0.994 | 5.76 | 14.85 | 13.71 | 34.73 | 2.125 | 25.256 |
| 700 | 0.994 | 5.78 | 14.89 | 13.73 | 34.82 | 2.473 | 25.413 |
| 800 | 0.994 | 5.80 | 14.92 | 13.74 | 34.88 | 2.822 | 25.547 |
| 900 | 0.994 | 5.81 | 14.93 | 13.75 | 34.92 | 3.171 | 25.669 |
| 1000 | 0.994 | 5.82 | 14.95 | 13.76 | 34.95 | 3.520 | 25.782 |

Under 30 K the mesh is too coarse for the few modes that count.

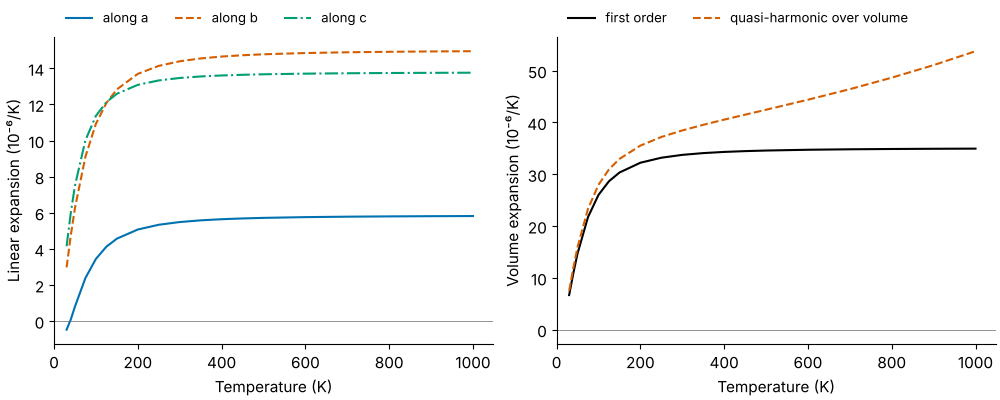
The coefficients of thermal expansion of F3, along the conventional cell's axes to first order (left) and of its volume (right). The quasi-harmonic curve ends where its least free energy leaves the volumes in the fit, or at 1,000 K.

#### The quasi-harmonic approximation over volume

At each of these volumes the cell's shape and the atoms were relaxed in the static potential, and the phonons were calculated again. Energies are in meV per atom, the static one being measured from the static minimum.

| Change (%) | Volume (Å³/atom) | Static energy | Static pressure (GPa) | Lowest mode (THz) | Mean (THz) | Phonons' free energy at 0 K | 300 K | 600 K | 900 K | In the fit |
| --- | --- | --- | --- | --- | --- | --- | --- | --- | --- | --- |
| −3.5 | 30.141 | 4.77 | 1.442 | 0.26 | 3.974 | 24.65 | −42.18 | −194.23 | −386.34 | yes |
| −2.0 | 30.609 | 1.52 | 0.792 | 0.26 | 3.912 | 24.27 | −43.39 | −196.58 | −389.85 | yes |
| −1.0 | 30.922 | 0.37 | 0.385 | 0.26 | 3.870 | 24.01 | −44.24 | −198.22 | −392.30 | yes |
| 0.0 | 31.234 | 0.00 | 0.000 | 0.26 | 3.829 | 23.76 | −45.07 | −199.85 | −394.73 | yes |
| 1.0 | 31.546 | 0.36 | −0.367 | 0.25 | 3.791 | 23.52 | −45.86 | −201.39 | −397.02 | yes |
| 2.0 | 31.859 | 1.42 | −0.714 | 0.25 | 3.755 | 23.29 | −46.62 | −202.86 | −399.21 | yes |
| 3.5 | 32.327 | 4.23 | −1.202 | 0.25 | 3.699 | 22.95 | −47.87 | −205.30 | −402.85 | yes |
| 5.0 | 32.796 | 8.40 | −1.642 | 0.25 | 3.640 | 22.58 | −49.30 | −208.11 | −407.05 | yes |
| 7.0 | 33.420 | 15.85 | −2.162 | 0.23 | 3.569 | 22.14 | −51.18 | −211.78 | −412.54 | yes |
| 9.5 | 34.201 | 27.72 | −2.718 | 0.24 | 3.499 | 21.70 | −52.57 | −214.48 | −416.57 | no |

Modes that are imaginary or under 0.1 THz are left out of the sums, and take their entropy with them. So the fit uses the longest run of volumes round the static one in which a real lowest mode keeps a third of its frequency, the share that is left out changes by under 0.05%, the cell relaxed, and the results lie on smooth curves.

The static energy is fitted by a third-order Birch–Murnaghan curve, which gives the calculated pressures within 0.02 GPa, and the phonons' free energy by a parabola, which misses it at 300 K by at most 0.101 meV per atom. Their sum F is least at the equilibrium volume. There B = V·∂²F/∂V², α = (∂s/∂V)/B with s the entropy, and Cp = Cv + T·V·B·α².

| T (K) | Volume (Å³/atom) | B (GPa) | α volume (10⁻⁶/K) | The same to first order | Cp (J/(K mol of atoms)) |
| --- | --- | --- | --- | --- | --- |
| 0 | 31.3361 | 37.2 | 0.0 | 0.0 | 0.000 |
| 50 | 31.3459 | 37.0 | 15.9 | 14.7 | 10.744 |
| 75 | 31.3615 | 36.8 | 23.3 | 21.7 | 15.777 |
| 100 | 31.3812 | 36.6 | 28.0 | 26.0 | 18.797 |
| 125 | 31.4050 | 36.4 | 30.9 | 28.6 | 20.650 |
| 150 | 31.4296 | 36.2 | 33.0 | 30.3 | 21.836 |
| 200 | 31.4837 | 35.7 | 35.5 | 32.2 | 23.193 |
| 250 | 31.5411 | 35.2 | 37.2 | 33.2 | 23.912 |
| 300 | 31.6009 | 34.7 | 38.5 | 33.7 | 24.348 |
| 350 | 31.6624 | 34.3 | 39.5 | 34.1 | 24.644 |
| 400 | 31.7264 | 33.8 | 40.6 | 34.3 | 24.863 |
| 450 | 31.7911 | 33.3 | 41.5 | 34.5 | 25.039 |
| 500 | 31.8584 | 32.8 | 42.5 | 34.6 | 25.188 |
| 600 | 31.9969 | 31.8 | 44.4 | 34.7 | 25.444 |
| 700 | 32.1421 | 30.7 | 46.4 | 34.8 | 25.679 |
| 800 | 32.2954 | 29.7 | 48.7 | 34.9 | 25.913 |
| 900 | 32.4569 | 28.6 | 51.1 | 34.9 | 26.159 |
| 1000 | 32.6274 | 27.5 | 53.8 | 35.0 | 26.427 |

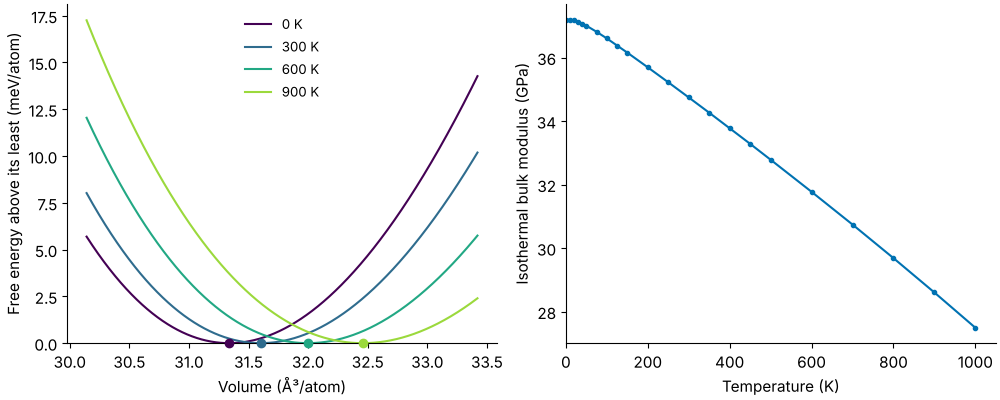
The fitted quasi-harmonic free energy of F3 against volume, each curve measured from its own lowest value, with a dot on each minimum that lies inside the range (left). The bulk modulus is the curvature at the minimum (right).

#### Error bars

The first-order calculation was repeated with a supercell of 640 atoms, a mesh of 16×10×2 and strains of ±1.0%. Its lowest mode is 0.28 THz. At 300 K the two runs give the following.

| Run | α along a (10⁻⁶/K) | along b | along c | α volume | γ = αBV/Cv | Static B (GPa) | Cp (J/(K mol of atoms)) | Entropy (J/(K mol of atoms)) |
| --- | --- | --- | --- | --- | --- | --- | --- | --- |
| Main | 5.49 | 14.39 | 13.47 | 33.75 | 0.99 | 37.57 | 24.29 | 40.37 |
| Repeated | 6.36 | 13.56 | 13.80 | 34.19 | 1.01 | 37.61 | 24.30 | 40.37 |

The fit over volume was repeated without an outer volume.

| Fit | B (GPa) | α volume (10⁻⁶/K) |
| --- | --- | --- |
| All volumes | 34.74 | 38.46 |
| Without the smallest | 34.57 | 38.05 |
| Without the largest | 35.19 | 37.63 |

The potential was tested against r²SCAN+rVV10 in a cell of 20 atoms of F3, at rest and with every atom moved at random by about 0.06 Å along each axis, one way and then the opposite way. The part of the forces that changes sign is harmonic, and the part that keeps its sign is anharmonic.

| Part | DFT's rms force (eV/Å) | The potential's over DFT's, by least squares | Rms miss |
| --- | --- | --- | --- |
| Harmonic | 0.2369 | 1.01 | 7% |
| Anharmonic | 0.0267 | 0.99 | 15% |

Scaling each set of constants to match DFT gives a further row. The expansion goes as the cubic constants over the square of the harmonic ones, γ as their plain ratio, B as the harmonic ones, and the entropy as −1.5R times their logarithm.

| Value | Source | Arithmetic | Change |
| --- | --- | --- | --- |
| Volume expansion, first order (10⁻⁶/K) | supercell, mesh and strain | 34.19 − 33.75 | 0.44 |
| Volume expansion, first order (10⁻⁶/K) | the two theories | 38.46 − 33.75 | 4.71 |
| Volume expansion, first order (10⁻⁶/K) | the potential against DFT | 33.75 × (1.01²/0.99 − 1) | 1.03 |
| Volume expansion, quasi-harmonic over volume (10⁻⁶/K) | the two theories | 33.75 − 38.46 | −4.71 |
| Volume expansion, quasi-harmonic over volume (10⁻⁶/K) | the fit's range | 37.63 − 38.46 | −0.83 |
| Volume expansion, quasi-harmonic over volume (10⁻⁶/K) | the potential against DFT | 38.46 × (1.01²/0.99 − 1) | 1.17 |
| Grüneisen parameter, αBV/Cv | supercell, mesh and strain | 1.01 − 0.99 | 0.02 |
| Grüneisen parameter, αBV/Cv | the two theories | 4.71 × 0.0294, which is BV/Cv in 10⁶ K | 0.14 |
| Grüneisen parameter, αBV/Cv | the potential against DFT | 0.99 × (1.01/0.99 − 1) | 0.02 |
| Cp (J/(K mol of atoms)) | supercell, mesh and strain | 24.30 − 24.29 | 0.01 |
| Cp (J/(K mol of atoms)) | the expansion's bar | 2 × 4.84/33.75 × 0.26, which is Cp − Cv | 0.07 |
| Vibrational entropy (J/(K mol of atoms)) | supercell, mesh and strain | 40.37 − 40.37 | 0.00 |
| Vibrational entropy (J/(K mol of atoms)) | the potential against DFT | 1.5R × ln 1.01 | 0.12 |
| Static bulk modulus (GPa) | supercell, mesh and strain | 37.61 − 37.57 | 0.04 |
| Static bulk modulus (GPa) | the potential against DFT | 37.57 × (1/1.01 − 1) | −0.37 |
| Bulk modulus, quasi-harmonic over volume (GPa) | the fit's range | 35.19 − 34.74 | 0.45 |
| Bulk modulus, quasi-harmonic over volume (GPa) | the potential against DFT | 34.74 × (1/1.01 − 1) | −0.34 |

A value's bar is the root of the sum of the squares of its changes, and at least one in the last place that is printed.

### The polymorph's values

| At 300 K | Value | Error bar | The bar covers |
| --- | --- | --- | --- |
| Volume expansion, first order (10⁻⁶/K) | 33.7 | ±4.8 | supercell, mesh and strain; the two theories; the potential against DFT |
| Volume expansion, quasi-harmonic over volume (10⁻⁶/K) | 38.5 | ±4.9 | the two theories; the fit's range; the potential against DFT |
| Grüneisen parameter, αBV/Cv | 0.99 | ±0.14 | supercell, mesh and strain; the two theories; the potential against DFT |
| Cp (J/(K mol of atoms)) | 24.29 | ±0.07 | supercell, mesh and strain; the expansion's bar |
| Vibrational entropy (J/(K mol of atoms)) | 40.37 | ±0.12 | supercell, mesh and strain; the potential against DFT |
| Static bulk modulus (GPa) | 37.6 | ±0.4 | supercell, mesh and strain; the potential against DFT |
| Bulk modulus, quasi-harmonic over volume (GPa) | 34.7 | ±0.6 | the fit's range; the potential against DFT |
| Cp (J/(g K)) | 0.318 | ±0.001 | supercell, mesh and strain; the expansion's bar |
| Debye temperature of the hot limit, from the mean square frequency (K) | 261 | not calculated | nothing |

The linear expansion of F3 at 300 K, to first order and in 10⁻⁶/K, is:

| Run | Along a | Along b | Along c | Least principal value | Middle | Greatest |
| --- | --- | --- | --- | --- | --- | --- |
| Main | 5.5 | 14.4 | 13.5 | 4.8 | 14.4 | 14.6 |
| Repeated with other settings | 6.4 | 13.6 | 13.8 | 5.4 | 13.6 | 15.2 |

No bar covers anharmonicity beyond the quasi-harmonic level or the functional's error. The test against DFT enters only as overall ratios of the forces in a fixed cell, and strains nothing, so the potential's error can be far over these bars, most of all in the bulk modulus. Values above room temperature assume that the phase survives. The electrons' heat capacity is left out.

## Thermal conductivity of the lattice of polymorph F3

The phonons here are calculated in the learned interatomic potential that was used for the structure search.

Phonons carry heat in two ways. Each mode travels as a particle until it is scattered, which gives κ = Σ c·v·v·τ/V from its heat capacity c, group velocity v and lifetime τ. Where branches lie closer together than their widths, heat also passes between them like a wave. That second part, the coherence, comes from the terms of the Green–Kubo formula that join two different branches at one wave vector, each weighted by a Lorentzian of their difference in frequency with the sum of their widths. It is negligible in simple crystals, but its share grows with temperature, and it can dominate in large or soft cells. Both need the modes' widths, and so the cubic part of the energy.

Polymorph F3's values are those of ordering F3-1 (Cm, 20 atoms) alone. It stands for 98% of the weight at 300 K, which is its own and that of any other orderings that weren't calculated and are assigned to it. It is periodic, so disorder among the sites isn't included.

### Polymorph F3

The structure (20 atoms in the primitive cell) is at rest in the potential, and its harmonic constants come from a supercell of 1400 atoms.

#### How anharmonic it is

Six supercells were drawn at each temperature from the harmonic phonons' own distribution of displacements, with zero-point motion and without modes under 0.3 THz. The measure is the rms of the force that the harmonic constants miss, over the rms of the whole force. The test's supercell is smaller than the phonons', and has harmonic constants of its own. Perturbation theory is taken here to be rough where that passes 0.4.

| T (K) | All atoms | Al | Sr | Y |
| --- | --- | --- | --- | --- |
| 100 | 0.128 | 0.137 | 0.109 | 0.127 |
| 300 | 0.211 | 0.246 | 0.186 | 0.202 |
| 600 | 0.277 | 0.309 | 0.258 | 0.269 |

#### Third-order force constants

Each atom of the primitive cell was moved by ±0.03 Å along each axis, together with each atom within 6.86 Å of it, in a supercell of 160 atoms. That took 36,864 supercells. From the force F on a third atom, Φ = −[F(+,+) − F(+,−) − F(−,+) + F(−,−)]/(4h²), where h is the step. The constants were kept for the 32,540 ordered sets of three atoms, the first in the primitive cell, that all lie within that range of one another. They should not depend on the order of the three, and averaging over the orders changed them by 6.18%. They should also sum to zero over any one atom, since moving the whole crystal costs nothing. The cut-off breaks that rule slightly, and restoring it changed them by 2.81%.

#### Widths

A mode decays into two others, or merges with one, at a rate given by the golden rule, and its width is that rate over 2π. The sum runs over a mesh of 480 wave vectors, of which 136 are distinct, with tetrahedra for the conservation of energy. Natural isotopes add a width that doesn't depend on temperature. Widths here are full widths in THz, and a lifetime is τ = 1/(2π × width). These are the optical modes at Γ. The rule fails for a mode that is wider than its frequency, and overstates the isotopes' width in a flat branch.

| Mode | THz | Width at 100 K | 300 K | 600 K | From isotopes | Lifetime at 300 K (ps) |
| --- | --- | --- | --- | --- | --- | --- |
| 4 | 0.68 | 0.0051 | 0.0178 | 0.0361 | 0.0000 | 8.95 |
| 5 | 0.82 | 0.0043 | 0.0151 | 0.0308 | 0.0000 | 10.5 |
| 6 | 0.90 | 0.0040 | 0.0136 | 0.0276 | 0.0000 | 11.7 |
| 7 | 1.09 | 0.0068 | 0.0251 | 0.0514 | 0.0000 | 6.35 |
| 8 | 1.32 | 0.0047 | 0.0161 | 0.0327 | 0.0000 | 9.86 |
| 9 | 1.32 | 0.0131 | 0.0467 | 0.0952 | 0.0000 | 3.40 |
| 10 | 1.51 | 0.0088 | 0.0299 | 0.0605 | 0.0000 | 5.32 |
| 11 | 1.61 | 0.0059 | 0.0199 | 0.0404 | 0.0001 | 7.97 |
| 12 | 1.68 | 0.0081 | 0.0283 | 0.0575 | 0.0001 | 5.62 |
| 13 | 1.74 | 0.0093 | 0.0311 | 0.0627 | 0.0000 | 5.12 |
| 14 | 1.82 | 0.0083 | 0.0282 | 0.0572 | 0.0000 | 5.64 |
| 15 | 2.15 | 0.0141 | 0.0471 | 0.0953 | 0.0000 | 3.38 |
| 16 | 2.31 | 0.0074 | 0.0251 | 0.0510 | 0.0000 | 6.33 |
| 17 | 2.33 | 0.0100 | 0.0337 | 0.0682 | 0.0000 | 4.72 |
| 18 | 2.44 | 0.0117 | 0.0430 | 0.0877 | 0.0000 | 3.70 |
| 19 | 2.44 | 0.0112 | 0.0381 | 0.0773 | 0.0001 | 4.16 |
| 20 | 2.50 | 0.0113 | 0.0362 | 0.0729 | 0.0001 | 4.39 |
| 21 | 2.57 | 0.0088 | 0.0338 | 0.0693 | 0.0000 | 4.71 |
| 22 | 2.63 | 0.0095 | 0.0327 | 0.0664 | 0.0000 | 4.86 |
| 23 | 2.65 | 0.0081 | 0.0305 | 0.0626 | 0.0000 | 5.21 |
| 24 | 2.69 | 0.0071 | 0.0234 | 0.0473 | 0.0000 | 6.79 |
| 25 | 2.81 | 0.0109 | 0.0354 | 0.0715 | 0.0002 | 4.47 |
| 26 | 2.89 | 0.0152 | 0.0469 | 0.0941 | 0.0001 | 3.39 |
| 27 | 2.91 | 0.0078 | 0.0295 | 0.0604 | 0.0000 | 5.40 |
| 28 | 3.02 | 0.0162 | 0.0514 | 0.1034 | 0.0001 | 3.09 |
| 29 | 3.06 | 0.0060 | 0.0217 | 0.0443 | 0.0000 | 7.32 |
| 30 | 3.29 | 0.0233 | 0.0694 | 0.1388 | 0.0001 | 2.29 |
| 31 | 3.40 | 0.0087 | 0.0267 | 0.0536 | 0.0002 | 5.92 |
| 32 | 3.43 | 0.0167 | 0.0498 | 0.0996 | 0.0001 | 3.19 |
| 33 | 3.57 | 0.0089 | 0.0316 | 0.0645 | 0.0000 | 5.03 |
| 34 | 3.58 | 0.0140 | 0.0432 | 0.0867 | 0.0000 | 3.68 |
| 35 | 3.69 | 0.0095 | 0.0332 | 0.0676 | 0.0000 | 4.79 |
| 36 | 3.70 | 0.0237 | 0.0713 | 0.1428 | 0.0000 | 2.23 |
| 37 | 3.76 | 0.0175 | 0.0514 | 0.1026 | 0.0001 | 3.09 |
| 38 | 3.90 | 0.0196 | 0.0576 | 0.1150 | 0.0000 | 2.76 |
| 39 | 3.94 | 0.0119 | 0.0408 | 0.0830 | 0.0000 | 3.90 |
| 40 | 4.03 | 0.0141 | 0.0423 | 0.0847 | 0.0000 | 3.76 |
| 41 | 4.07 | 0.0211 | 0.0610 | 0.1216 | 0.0000 | 2.61 |
| 42 | 4.17 | 0.0209 | 0.0611 | 0.1221 | 0.0000 | 2.60 |
| 43 | 4.21 | 0.0245 | 0.0711 | 0.1418 | 0.0000 | 2.24 |
| 44 | 4.29 | 0.0127 | 0.0430 | 0.0873 | 0.0000 | 3.70 |
| 45 | 4.47 | 0.0273 | 0.0788 | 0.1570 | 0.0000 | 2.02 |
| 46 | 4.53 | 0.0309 | 0.0890 | 0.1773 | 0.0000 | 1.79 |
| 47 | 4.66 | 0.0304 | 0.0874 | 0.1742 | 0.0000 | 1.82 |
| 48 | 5.16 | 0.0263 | 0.0744 | 0.1479 | 0.0000 | 2.14 |
| 49 | 5.58 | 0.0703 | 0.1991 | 0.3962 | 0.0000 | 0.799 |
| 50 | 5.98 | 0.0673 | 0.1822 | 0.3607 | 0.0000 | 0.873 |
| 51 | 6.34 | 0.0460 | 0.1203 | 0.2371 | 0.0000 | 1.32 |
| 52 | 6.65 | 0.0546 | 0.1421 | 0.2800 | 0.0000 | 1.12 |
| 53 | 6.79 | 0.0353 | 0.0901 | 0.1771 | 0.0000 | 1.77 |
| 54 | 6.81 | 0.0378 | 0.0969 | 0.1907 | 0.0000 | 1.64 |
| 55 | 6.87 | 0.0356 | 0.0907 | 0.1783 | 0.0000 | 1.75 |
| 56 | 6.92 | 0.0298 | 0.0777 | 0.1530 | 0.0000 | 2.05 |
| 57 | 6.97 | 0.0302 | 0.0781 | 0.1537 | 0.0000 | 2.04 |
| 58 | 7.04 | 0.0286 | 0.0724 | 0.1421 | 0.0000 | 2.20 |
| 59 | 7.13 | 0.0420 | 0.1073 | 0.2108 | 0.0000 | 1.48 |
| 60 | 7.22 | 0.0367 | 0.0927 | 0.1819 | 0.0000 | 1.72 |

Over the whole mesh at 300 K, with the branches numbered by frequency and the means weighted by heat capacity:

| Branch | Mean THz | Heat capacity (kJ/(m³ K)) | Mean speed (km/s) | Mean width (THz) | Particle conductivity (mW/(m K)) |
| --- | --- | --- | --- | --- | --- |
| 1 | 1.10 | 22.0 | 0.921 | 0.0396 | 95.1 |
| 2 | 1.38 | 22.0 | 0.933 | 0.0430 | 106.5 |
| 3 | 1.54 | 21.9 | 1.051 | 0.0421 | 103.5 |
| 4 | 1.62 | 22.0 | 1.017 | 0.0399 | 64.5 |
| 5 | 1.72 | 22.0 | 0.978 | 0.0378 | 69.4 |
| 6 | 1.82 | 21.9 | 0.892 | 0.0374 | 52.9 |
| 7 | 1.91 | 21.9 | 0.917 | 0.0346 | 48.1 |
| 8 | 2.00 | 21.9 | 0.870 | 0.0344 | 41.2 |
| 9 | 2.07 | 21.9 | 0.745 | 0.0334 | 30.3 |
| 10 | 2.14 | 21.9 | 0.777 | 0.0327 | 33.7 |
| 11 | 2.21 | 21.9 | 0.713 | 0.0321 | 26.2 |
| 12 | 2.28 | 21.9 | 0.723 | 0.0322 | 32.3 |
| 13 | 2.37 | 21.8 | 0.620 | 0.0328 | 18.3 |
| 14 | 2.43 | 21.8 | 0.678 | 0.0326 | 25.1 |
| 15 | 2.50 | 21.8 | 0.576 | 0.0336 | 16.2 |
| 16 | 2.56 | 21.8 | 0.572 | 0.0346 | 16.1 |
| 17 | 2.62 | 21.8 | 0.540 | 0.0350 | 14.4 |
| 18 | 2.69 | 21.8 | 0.583 | 0.0369 | 15.4 |
| 19 | 2.75 | 21.7 | 0.592 | 0.0386 | 15.3 |
| 20 | 2.82 | 21.7 | 0.615 | 0.0387 | 18.7 |
| 21 | 2.87 | 21.7 | 0.593 | 0.0391 | 15.1 |
| 22 | 2.94 | 21.7 | 0.620 | 0.0411 | 15.4 |
| 23 | 3.00 | 21.7 | 0.574 | 0.0442 | 12.5 |
| 24 | 3.06 | 21.7 | 0.532 | 0.0473 | 11.3 |
| 25 | 3.12 | 21.6 | 0.593 | 0.0491 | 13.3 |
| 26 | 3.18 | 21.6 | 0.578 | 0.0486 | 12.1 |
| 27 | 3.23 | 21.6 | 0.533 | 0.0514 | 9.2 |
| 28 | 3.30 | 21.6 | 0.558 | 0.0524 | 9.9 |
| 29 | 3.36 | 21.6 | 0.505 | 0.0540 | 7.3 |
| 30 | 3.42 | 21.6 | 0.565 | 0.0539 | 9.2 |
| 31 | 3.49 | 21.5 | 0.513 | 0.0509 | 8.0 |
| 32 | 3.54 | 21.5 | 0.499 | 0.0497 | 7.1 |
| 33 | 3.61 | 21.5 | 0.559 | 0.0502 | 9.4 |
| 34 | 3.67 | 21.5 | 0.487 | 0.0518 | 6.6 |
| 35 | 3.73 | 21.5 | 0.432 | 0.0522 | 4.9 |
| 36 | 3.78 | 21.4 | 0.435 | 0.0541 | 5.2 |
| 37 | 3.85 | 21.4 | 0.443 | 0.0585 | 5.5 |
| 38 | 3.92 | 21.4 | 0.413 | 0.0633 | 4.9 |
| 39 | 4.00 | 21.4 | 0.377 | 0.0620 | 3.7 |
| 40 | 4.05 | 21.3 | 0.347 | 0.0616 | 2.8 |
| 41 | 4.10 | 21.3 | 0.323 | 0.0641 | 2.3 |
| 42 | 4.19 | 21.3 | 0.278 | 0.0665 | 2.3 |
| 43 | 4.26 | 21.3 | 0.269 | 0.0650 | 1.9 |
| 44 | 4.35 | 21.2 | 0.268 | 0.0664 | 2.6 |
| 45 | 4.46 | 21.2 | 0.206 | 0.0722 | 0.8 |
| 46 | 4.57 | 21.1 | 0.170 | 0.0702 | 0.8 |
| 47 | 4.79 | 21.0 | 0.217 | 0.0652 | 1.1 |
| 48 | 5.02 | 21.0 | 0.239 | 0.0655 | 1.3 |
| 49 | 5.76 | 20.6 | 0.223 | 0.2218 | 0.4 |
| 50 | 6.03 | 20.5 | 0.192 | 0.1636 | 0.4 |
| 51 | 6.34 | 20.3 | 0.136 | 0.1283 | 0.3 |
| 52 | 6.73 | 20.1 | 0.095 | 0.1106 | 0.1 |
| 53 | 6.86 | 20.0 | 0.097 | 0.0925 | 0.1 |
| 54 | 6.96 | 20.0 | 0.174 | 0.0819 | 0.7 |
| 55 | 7.09 | 19.9 | 0.312 | 0.0929 | 1.7 |
| 56 | 7.15 | 19.8 | 0.357 | 0.0796 | 2.8 |
| 57 | 7.23 | 19.8 | 0.398 | 0.0838 | 2.9 |
| 58 | 7.30 | 19.8 | 0.428 | 0.0705 | 4.2 |
| 59 | 7.45 | 19.7 | 0.494 | 0.0981 | 4.6 |
| 60 | 7.50 | 19.6 | 0.509 | 0.0803 | 7.3 |

The heat capacity comes to 1.28 MJ/(m³ K), and the last column to 1.06 W/(m K). The mean mode moves at 0.52 km/s and has a width of 0.059 THz, against a mean spacing between branches of 7.89/60 = 0.13 THz. Weighted by the particle conductivity, the median speed is 1.47 km/s, the median lifetime 5.6 ps and the median mean free path 8.1 nm.

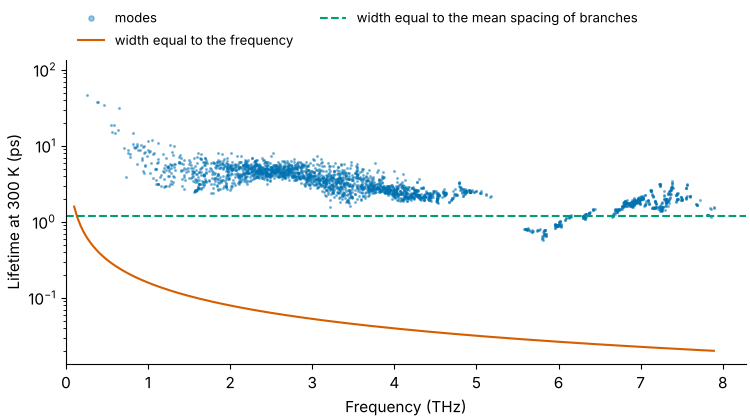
The lifetimes at 300 K of 2,500 modes of F3, picked at random from the mesh's distinct wave vectors. Modes below the dashed line overlap their neighbours, as do some above it where branches crowd. Below the solid line a mode would hardly oscillate, and none of those drawn lies there.

#### The conductivity

Conductivities are in W/(m K). x, y and z are the Cartesian axes in which the conventional cell's unit vectors are a = (−1.000, 0.000, 0.000), b = (0.000, 1.000, 0.000), c = (0.073, 0.000, −0.997).

| T (K) | xx | yy | zz | yz | xz | xy | Mean as particles | Mean between branches | Mean in total | Width ÷ frequency, capped at 100%, mean by heat capacity |
| --- | --- | --- | --- | --- | --- | --- | --- | --- | --- | --- |
| 50 | 6.777 | 12.267 | 3.408 | 0.000 | −0.140 | 0.000 | 7.445 | 0.039 | 7.484 | 0.2% |
| 100 | 2.873 | 5.848 | 1.478 | 0.000 | −0.022 | 0.000 | 3.286 | 0.114 | 3.400 | 0.5% |
| 150 | 1.916 | 3.977 | 1.017 | 0.000 | 0.000 | 0.000 | 2.138 | 0.165 | 2.303 | 0.8% |
| 200 | 1.487 | 3.072 | 0.817 | 0.000 | 0.011 | 0.000 | 1.591 | 0.201 | 1.792 | 1.1% |
| 300 | 1.088 | 2.180 | 0.641 | 0.000 | 0.021 | 0.000 | 1.055 | 0.248 | 1.303 | 1.6% |
| 400 | 0.899 | 1.737 | 0.563 | 0.000 | 0.027 | 0.000 | 0.790 | 0.276 | 1.066 | 2.2% |
| 500 | 0.788 | 1.472 | 0.520 | 0.000 | 0.031 | 0.000 | 0.631 | 0.295 | 0.927 | 2.7% |
| 600 | 0.715 | 1.293 | 0.493 | 0.000 | 0.033 | 0.000 | 0.526 | 0.308 | 0.834 | 3.3% |
| 750 | 0.642 | 1.112 | 0.467 | 0.000 | 0.034 | 0.000 | 0.421 | 0.320 | 0.740 | 4.1% |
| 900 | 0.592 | 0.990 | 0.449 | 0.000 | 0.035 | 0.000 | 0.351 | 0.327 | 0.677 | 4.9% |

At 300 K the principal values are 0.640, 1.09 and 2.18, and the terms between branches give 19% of the mean. From 300 to 600 K the mean goes as T to the power −0.64, where particles with a classical heat capacity would give −1. The value at 50 K hangs on few modes, and is the least sure.

With the heat capacity C, the mean conductivity gives the diffusivity κ/C, which sets how fast a change of temperature spreads, and the effusivity √(κC), which sets how much heat a surface takes up.

| T (K) | κ (W/(m K)) | C (MJ/(m³ K)) | Diffusivity (mm²/s) | Effusivity (W √s/(m² K)) |
| --- | --- | --- | --- | --- |
| 100 | 3.40 | 0.994 | 3.42 | 1840 |
| 300 | 1.30 | 1.28 | 1.02 | 1290 |
| 600 | 0.834 | 1.31 | 0.635 | 1050 |

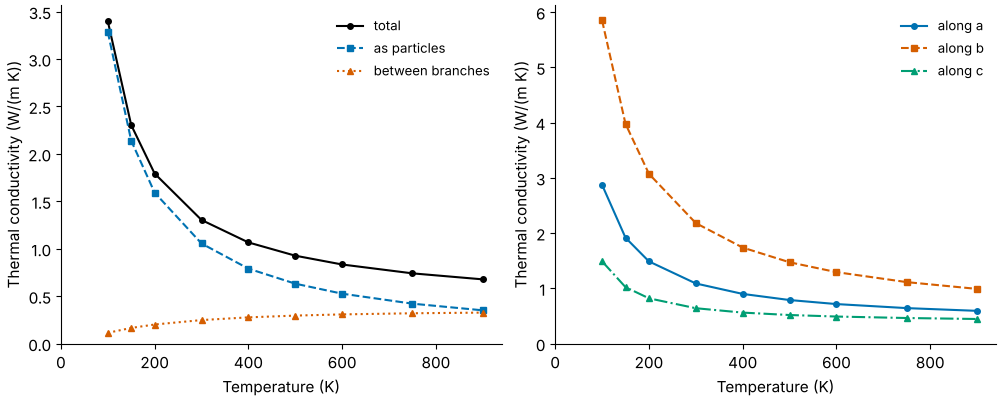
The lattice's thermal conductivity of F3, from the first run (on a mesh, with Lorentzian lines), as the mean over directions with its two parts (left), and in total along the conventional cell's axes (right).

#### Which phonons carry it

| Frequency (THz) | Particle conductivity at 300 K (mW/(m K)) |
| --- | --- |
| 0.00 to 0.39 | 33.8 |
| 0.39 to 0.79 | 153.5 |
| 0.79 to 1.18 | 148.0 |
| 1.18 to 1.58 | 151.7 |
| 1.58 to 1.97 | 142.8 |
| 1.97 to 2.37 | 109.0 |
| 2.37 to 2.76 | 94.6 |
| 2.76 to 3.16 | 89.8 |
| 3.16 to 3.55 | 53.4 |
| 3.55 to 3.95 | 33.9 |
| 3.95 to 4.34 | 14.0 |
| 4.34 to 4.74 | 3.0 |
| 4.74 to 5.13 | 2.2 |
| 5.13 to 5.52 | 0.1 |
| 5.52 to 5.92 | 0.4 |
| 5.92 to 6.31 | 0.4 |
| 6.31 to 6.71 | 0.3 |
| 6.71 to 7.10 | 3.2 |
| 7.10 to 7.50 | 13.2 |
| 7.50 to 7.89 | 8.0 |

| Mean free path up to (nm) | Share of the particle conductivity |
| --- | --- |
| 0.48 | 0.4% |
| 0.96 | 1.7% |
| 1.9 | 8.3% |
| 3.9 | 24.8% |
| 7.7 | 47.8% |
| 15 | 70.1% |
| 31 | 82.7% |
| 62 | 89.9% |
| 124 | 96.4% |

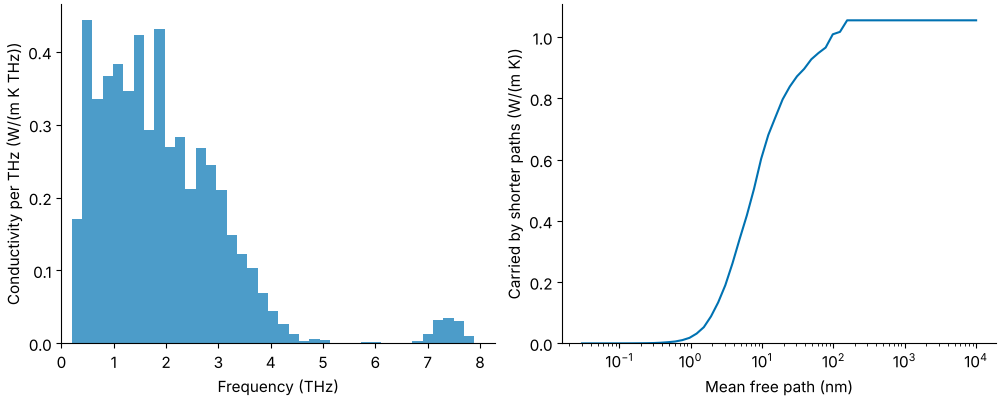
Which phonons of F3 carry the particle part of the conductivity at 300 K, by frequency (left) and accumulated over mean free path (right). Half of it comes from under 1.7 THz, and half from paths shorter than 8.1 nm.

Walls a distance L apart add a rate of about v/L to each mode. This is the mean conductivity with them, taking the terms between branches as unchanged, beside that of an isotopically pure crystal.

| T (K) | Large crystal | L = 10 nm | L = 30 nm | L = 100 nm | L = 1,000 nm | No isotopes |
| --- | --- | --- | --- | --- | --- | --- |
| 100 | 3.40 | 1.03 | 1.68 | 2.40 | 3.19 | 3.41 |
| 300 | 1.30 | 0.801 | 1.01 | 1.16 | 1.28 | 1.30 |
| 600 | 0.834 | 0.653 | 0.737 | 0.793 | 0.829 | 0.834 |

#### Convergence

At 300 K, as means over directions in W/(m K):

| Run | Wave vectors | Range of the constants (Å) | As particles | Between branches | Total |
| --- | --- | --- | --- | --- | --- |
| Main | 480 | 6.86 | 1.055 | 0.248 | 1.303 |
| Coarser mesh | 132 | 6.86 | 0.916 | 0.263 | 1.179 |
| Coarser mesh and shorter range | 132 | 5.63 | 0.992 | 0.256 | 1.248 |

The bar below also uses the test against r²SCAN+rVV10 that was made for the thermal expansion, in which the potential's harmonic forces were 1.01 times DFT's, and its anharmonic ones 0.99 times.

The runs' differences give an error bar on the mean at 300 K. Where the finer mesh gives more, what a mesh misses is taken to go as its spacing. The particle part goes as the harmonic constants to the power 3.5, over the square of the cubic ones, and the coherence roughly as the root of the harmonic ones. Scaling each set to match DFT's forces gives the last two rows.

| Source | Arithmetic | Change (W/(m K)) |
| --- | --- | --- |
| Mesh, carried on to an endless one | (1.303 − 1.179)/(∛(480/132) − 1) | 0.231 |
| Range of the constants | 1.248 − 1.179 | 0.069 |
| The potential against DFT, in the particle part | 1.055 × (0.99²/1.01^3.5 − 1) | −0.056 |
| The potential against DFT, in the coherence | 0.248 × (1/√1.01 − 1) | −0.001 |

The root of the sum of their squares is 0.248 W/(m K).

A finite mesh misses the longest sound waves, and relaxation times treat collisions that keep the crystal momentum as if they resisted the flow. Both tend to make the value too low, and leaving out four-phonon scattering and defects makes it too high.

### The polymorph's values

At 300 K the mean is 1.30 ± 0.25 W/(m K). That bar is the mean's alone, and covers the mesh and the range of the third-order constants, and the potential's difference from DFT. It doesn't cover the harmonic supercell's size, four-phonon scattering, the shift of frequencies with temperature or defects, which may matter more.

At 300 K F3 conducts 1.09, 2.18 and 0.640 W/(m K) along its conventional axes a, b and c. Half of its particle part comes from mean free paths under 8.1 nm, and grains of 30 nm would bring the mean down to 1.01 W/(m K).

This is the lattice's part alone. If it is a metal, as in the DFT that relaxed it, the electrons carry heat too and scatter the phonons, and both are left out. The values are for a perfect crystal, and assume that the phase survives at each temperature.



Further known sources of error: the mesh of k-points or wave vectors.

## Inelastic neutron scattering of polymorph F3

The phonons here are calculated in the learned interatomic potential that was used for the structure search.

A neutron that creates a phonon loses that phonon's energy, so the scattering at each momentum transfer Q maps the spectrum. For one mode of angular frequency ω and eigenvector e, the strength is |Σ b·exp(−Q·U·Q/2)·(Q·e)/√m|²·(n + 1)·ħ/(2ω). Σ runs over the primitive cell's N atoms, b is the natural element's coherent scattering length in pymatgen's table, U the atom's mean square displacement, m its mass and n the mode's occupation. The dynamical matrix is taken at Q with the atoms' positions in its phases, so e already holds the phase factor through which the atoms interfere. S(Q, E) is the sum of the strengths in an energy bin, averaged over the directions of Q, and divided by N and by the bin's width. Modes under 0.1 THz are left out.

Polymorph F3's values are those of ordering F3-1 (Cm, 20 atoms) alone. It stands for 98% of the weight at 300 K, which is its own and that of any other orderings that weren't calculated and are assigned to it. It is periodic, so disorder among the sites isn't included.

### Polymorph F3

The phonons are the learned potential's, from a supercell of 1400 atoms. In each of 40 shells of Q, 0.25 1/Å thick, 100 vectors were drawn at random. The table gives S(Q, E) in thousandths of fm² per meV and atom, averaged over ranges of Q in 1/Å. Empty rows are skipped. Below the optical modes the scattering comes from few of the vectors, and is the least sure. Warming fills the low modes, but its thermal factor also weakens every one-phonon line, so the warm spectrum can lie under the cold one at high energies.

| Energy (meV) | 20 K, Q 0 to 2 | 20 K, Q 2 to 4 | 20 K, Q 4 to 6 | 20 K, Q 6 to 8 | 20 K, Q 8 to 10 | 300 K, Q 2 to 10 |
| --- | --- | --- | --- | --- | --- | --- |
| 0.0 to 0.8 | 0.2 | 0.0 | 8.7 | 0.0 | 33.2 | 63.2 |
| 0.8 to 1.7 | 0.2 | 4.7 | 32.7 | 60.5 | 120.5 | 334.5 |
| 1.7 to 2.5 | 0.5 | 13.0 | 30.3 | 81.3 | 104.9 | 296.0 |
| 2.5 to 3.4 | 1.2 | 19.9 | 59.9 | 112.8 | 139.2 | 348.6 |
| 3.4 to 4.2 | 1.6 | 23.8 | 58.9 | 119.2 | 183.3 | 336.4 |
| 4.2 to 5.1 | 3.7 | 43.5 | 94.8 | 199.0 | 312.1 | 457.5 |
| 5.1 to 5.9 | 4.0 | 40.7 | 96.0 | 190.6 | 315.6 | 408.7 |
| 5.9 to 6.8 | 4.3 | 60.8 | 147.6 | 287.7 | 456.3 | 584.6 |
| 6.8 to 7.6 | 4.5 | 56.3 | 147.8 | 268.8 | 411.7 | 501.4 |
| 7.6 to 8.5 | 6.2 | 70.8 | 173.3 | 302.7 | 482.3 | 532.2 |
| 8.5 to 9.3 | 6.9 | 69.5 | 199.7 | 357.6 | 561.5 | 574.0 |
| 9.3 to 10.2 | 8.4 | 81.4 | 217.0 | 367.8 | 582.2 | 572.6 |
| 10.2 to 11.0 | 7.9 | 70.8 | 184.2 | 346.2 | 528.1 | 487.7 |
| 11.0 to 11.9 | 8.0 | 72.1 | 181.9 | 350.3 | 513.9 | 457.0 |
| 11.9 to 12.7 | 7.6 | 63.8 | 159.2 | 297.0 | 478.2 | 380.7 |
| 12.7 to 13.6 | 8.3 | 59.9 | 152.3 | 294.7 | 433.0 | 344.6 |
| 13.6 to 14.4 | 9.4 | 61.5 | 158.9 | 295.0 | 468.3 | 341.4 |
| 14.4 to 15.3 | 8.6 | 51.8 | 137.5 | 257.4 | 402.9 | 281.6 |
| 15.3 to 16.1 | 7.8 | 46.1 | 122.1 | 233.5 | 349.4 | 242.7 |
| 16.1 to 17.0 | 8.2 | 46.7 | 138.2 | 240.2 | 350.2 | 246.4 |
| 17.0 to 17.8 | 6.7 | 36.9 | 104.2 | 191.7 | 282.6 | 191.3 |
| 17.8 to 18.7 | 5.3 | 26.5 | 73.9 | 132.5 | 211.6 | 133.3 |
| 18.7 to 19.5 | 3.3 | 18.0 | 50.0 | 93.7 | 124.0 | 85.2 |
| 19.5 to 20.4 | 2.6 | 12.7 | 31.2 | 66.9 | 106.8 | 62.2 |
| 20.4 to 21.2 | 1.3 | 7.3 | 16.5 | 34.2 | 53.4 | 31.5 |
| 21.2 to 22.1 | 0.5 | 2.6 | 6.3 | 11.8 | 17.9 | 10.7 |
| 22.9 to 23.8 | 0.4 | 3.1 | 7.3 | 10.0 | 17.2 | 9.4 |
| 23.8 to 24.6 | 0.9 | 4.3 | 12.1 | 23.3 | 33.0 | 17.3 |
| 24.6 to 25.4 | 1.5 | 7.4 | 18.2 | 32.7 | 53.3 | 26.6 |
| 25.4 to 26.3 | 1.0 | 5.2 | 12.8 | 22.3 | 37.5 | 18.0 |
| 26.3 to 27.1 | 0.4 | 1.9 | 5.1 | 9.9 | 15.2 | 7.3 |
| 27.1 to 28.0 | 1.1 | 5.1 | 12.9 | 24.4 | 34.5 | 16.4 |
| 28.0 to 28.8 | 2.8 | 15.6 | 38.2 | 65.3 | 98.5 | 47.7 |
| 28.8 to 29.7 | 2.2 | 12.1 | 29.6 | 49.4 | 76.8 | 37.1 |
| 29.7 to 30.5 | 3.2 | 15.5 | 39.7 | 68.7 | 101.3 | 49.2 |
| 30.5 to 31.4 | 1.1 | 4.2 | 12.6 | 20.7 | 27.4 | 14.3 |
| 31.4 to 32.2 | 0.6 | 2.2 | 6.6 | 10.2 | 16.2 | 7.4 |
| 32.2 to 33.1 | 0.4 | 1.7 | 5.0 | 10.2 | 11.8 | 6.1 |

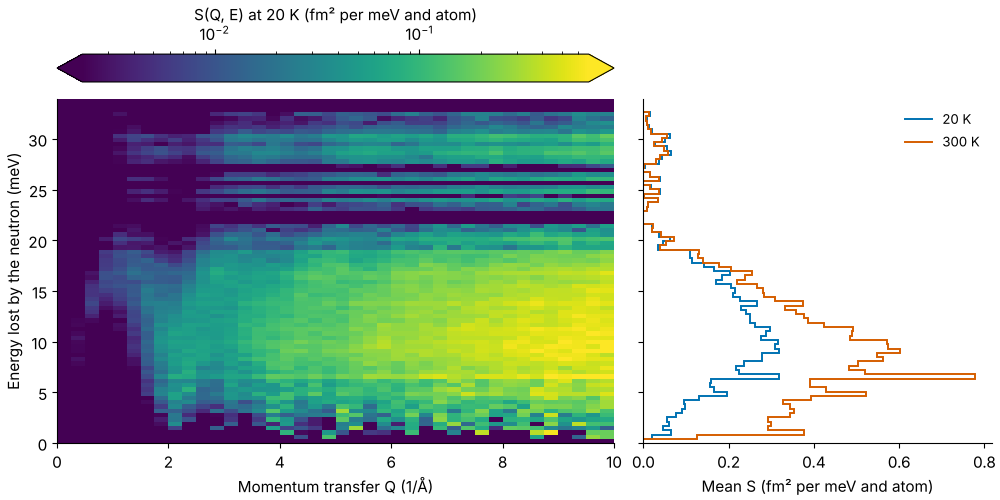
The coherent one-phonon scattering by a powder of F3 at 20 K (left, on a logarithmic scale), and its mean over Q from 2 to 10 1/Å at two temperatures (right). The speckle comes from sampling 100 vectors in each shell of Q.

These are the peaks of the mean spectrum at 20 K. A peak is a bin, 0.42 meV wide, that stands over three combined standard errors above the dip between it and any higher one. The search starts after the first bin that lies wholly above 0.1 THz, and at most the ten highest are listed.

| Energy (meV) | THz | S (fm² per meV and atom) | Standard error of S over ten batches of directions |
| --- | --- | --- | --- |
| 4.9 | 1.18 | 0.1953 | ±0.0101 |
| 6.6 | 1.59 | 0.3171 | ±0.0093 |
| 9.1 | 2.21 | 0.3171 | ±0.0071 |
| 13.8 | 3.33 | 0.2663 | ±0.0036 |
| 16.8 | 4.05 | 0.2041 | ±0.0037 |
| 20.1 | 4.87 | 0.0634 | ±0.0018 |
| 24.8 | 6.00 | 0.0384 | ±0.0011 |
| 26.1 | 6.31 | 0.0389 | ±0.0016 |
| 28.6 | 6.92 | 0.0654 | ±0.0019 |
| 30.3 | 7.33 | 0.0624 | ±0.0014 |

### Limits

The bars cover the sampling alone. Incoherent scattering, absorption, scattering by several phonons and the modes' widths are left out, as is which Q and E an instrument can reach.

## Powder patterns and thermal motion of polymorph F3

DFT here is VASP in r²SCAN+rVV10.

The phonons here are calculated in the learned interatomic potential that was used for the structure search.

A powder pattern is how a laboratory would recognise the phase. The lines' places follow from the cell by Bragg's law, λ = 2d sin θ, and their strengths from the structure factor F = Σ f·exp(−2π² g·U·g)·exp(2πi g·r), summed over the atoms. Here g is the reciprocal vector of length 1/d, r an atom's place, U its tensor of mean square displacements, and f its scattering strength. For X-rays f starts at the atomic number and falls with sin θ/λ, and for neutrons it's a fixed length, which doesn't grow with the atomic number. Both come from standard tables for neutral, natural atoms. The wavelength is set to λ = 1.5406 Å (copper Kα₁) throughout.

Polymorph F3's values are those of ordering F3-1 (Cm, 20 atoms) alone. It stands for 98% of the weight at 300 K, which is its own and that of any other orderings that weren't calculated and are assigned to it. It is periodic, so disorder among the sites isn't included.

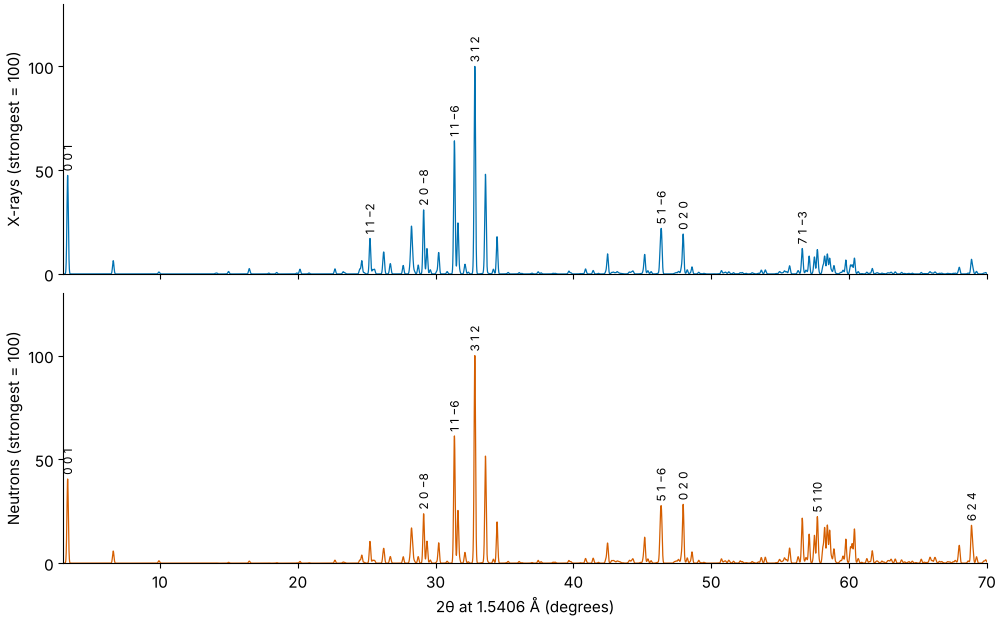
The calculated powder pattern of F3, for X-rays (top) and neutrons (bottom). Lines are given a full width of 0.12°, and some strong peaks are labelled, in the conventional cell of F3, by the reflection that adds the most at their top.

### Polymorph F3

DFT's static cell, in Cm, has a = 12.650, b = 3.772 and c = 26.696 Å, with α = 90.0°, β = 95.1° and γ = 90.0°. The thermal strain comes from the learned potential's phonons in twelve strained cells. To first order it is the elastic compliance times Σ E·γ/V, where E is a mode's energy with its zero-point part, γ its Grüneisen tensor and V the volume. At 300 K that gives 0.19%, 0.47% and 0.42% along a, b and c. The cell then has a = 12.674, b = 3.790 and c = 26.808 Å, with α = 90.0°, β = 95.0° and γ = 90.0°, which is 1.1% larger in volume. The fractional coordinates are left as DFT's.

#### Thermal motion

An atom of mass m has U = Σ E·e·e*/(m·ω²), averaged over the mesh's wave vectors and summed over the branches, where E is a mode's energy with its zero-point part and e the atom's part of its eigenvector. These come from the learned potential's harmonic phonons, on a mesh of 22×12×2. A finite mesh misses a little of the longest waves' motion. At 300 K the distinct sites have the following, in Å², with B = 8π²U for the mean.

| Element and Wyckoff letter | x | y | z | Least U | Middle | Greatest | Mean U | B |
| --- | --- | --- | --- | --- | --- | --- | --- | --- |
| Al a | 0.1838 | 0.5000 | 0.1216 | 0.0109 | 0.0127 | 0.0140 | 0.0125 | 0.99 |
| Al a | 0.4705 | 0.0000 | 0.9495 | 0.0125 | 0.0134 | 0.0147 | 0.0136 | 1.07 |
| Al a | 0.3949 | 0.5000 | 0.2964 | 0.0118 | 0.0136 | 0.0140 | 0.0131 | 1.04 |
| Al a | 0.4243 | 0.0000 | 0.5363 | 0.0117 | 0.0145 | 0.0153 | 0.0138 | 1.09 |
| Sr a | 0.0829 | 0.5000 | 0.7651 | 0.0192 | 0.0208 | 0.0254 | 0.0218 | 1.72 |
| Sr a | 0.3587 | 0.5000 | 0.8476 | 0.0133 | 0.0158 | 0.0169 | 0.0153 | 1.21 |
| Sr a | 0.3108 | 0.0000 | 0.6943 | 0.0164 | 0.0168 | 0.0230 | 0.0188 | 1.48 |
| Y a | 0.2523 | 0.5000 | 0.5755 | 0.0107 | 0.0108 | 0.0114 | 0.0110 | 0.87 |
| Y a | 0.2321 | 0.0000 | 0.3411 | 0.0097 | 0.0105 | 0.0138 | 0.0113 | 0.89 |
| Y a | 0.1232 | 0.0000 | 0.9005 | 0.0108 | 0.0112 | 0.0140 | 0.0120 | 0.95 |
| Y a | 0.0145 | 0.0000 | 0.1599 | 0.0096 | 0.0101 | 0.0104 | 0.0100 | 0.79 |
| Y a | 0.0268 | 0.0000 | 0.6201 | 0.0112 | 0.0120 | 0.0124 | 0.0119 | 0.94 |
| Y a | 0.0047 | 0.5000 | 0.3843 | 0.0089 | 0.0111 | 0.0121 | 0.0107 | 0.84 |
| Y a | 0.2934 | 0.5000 | 0.9785 | 0.0101 | 0.0105 | 0.0122 | 0.0109 | 0.86 |
| Y a | 0.3506 | 0.0000 | 0.0814 | 0.0096 | 0.0103 | 0.0110 | 0.0103 | 0.81 |
| Y a | 0.3172 | 0.5000 | 0.4511 | 0.0093 | 0.0109 | 0.0131 | 0.0111 | 0.88 |
| Y a | 0.0770 | 0.0000 | 0.0337 | 0.0098 | 0.0106 | 0.0112 | 0.0105 | 0.83 |
| Y a | 0.0932 | 0.0000 | 0.4950 | 0.0097 | 0.0109 | 0.0140 | 0.0115 | 0.91 |
| Y a | 0.0698 | 0.5000 | 0.2618 | 0.0093 | 0.0101 | 0.0110 | 0.0101 | 0.80 |
| Y a | 0.2903 | 0.0000 | 0.2099 | 0.0095 | 0.0107 | 0.0107 | 0.0103 | 0.81 |

| T (K) | Mean U of Al | Mean U of Sr | Mean U of Y |
| --- | --- | --- | --- |
| 0 | 0.0036 | 0.0026 | 0.0020 |
| 100 | 0.0056 | 0.0066 | 0.0040 |
| 200 | 0.0092 | 0.0125 | 0.0074 |
| 300 | 0.0133 | 0.0186 | 0.0109 |
| 400 | 0.0174 | 0.0247 | 0.0144 |
| 600 | 0.0258 | 0.0370 | 0.0216 |
| 900 | 0.0385 | 0.0555 | 0.0323 |

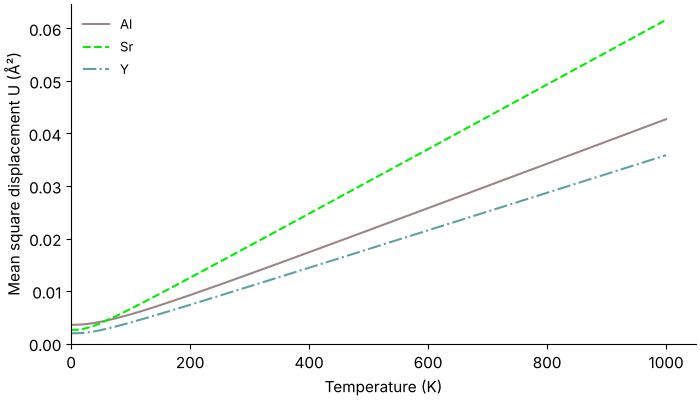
The harmonic mean square displacement along one direction in F3, averaged over directions and over each element's atoms. What remains at 0 K is zero-point motion.

#### The strongest X-ray line, worked through

For 3 1 2, d = 2.7241 Å, so 2θ = 32.85° and sin θ/λ = 0.1835 per Å. Each element's sum is over its atoms in the calculated cell of 20, and holds their phases and thermal factors.

| Element | f (electrons) | Sum, real part | Imaginary part |
| --- | --- | --- | --- |
| Al | 9.43 | −1.337 | 3.577 |
| Sr | 30.70 | −0.708 | 2.733 |
| Y | 31.36 | −3.737 | 10.967 |

Adding f times each sum gives |F| = 485.7 electrons. The line's strength is |F|² times the number of equivalent reflections, 4, times the Lorentz and polarisation factor (1 + cos²2θ)/(sin²θ·cos θ) = 22.2. Neutrons have the same form without the factor 1 + cos²2θ.

#### Lines

From 2θ = 3.1° to 70°, 122 distinct reflections reach 1% of the strongest for X-rays or for neutrons. Reflections that overlap are listed apart.

| h k l | d (Å) | 2θ (°) | Equivalents | X-ray F (electrons) | X-ray strength (strongest = 100) | Neutron F (fm) | Neutron strength (strongest = 100) |
| --- | --- | --- | --- | --- | --- | --- | --- |
| 0 0 1 | 26.7074 | 3.31 | 2 | 45.6 | 47.6 | 11.5 | 40.7 |
| 0 0 2 | 13.3537 | 6.61 | 2 | 33.6 | 6.4 | 8.8 | 5.9 |
| 0 0 3 | 8.9025 | 9.93 | 2 | 19.4 | 0.9 | 5.8 | 1.2 |
| 2 0 −2 | 5.9086 | 14.98 | 2 | 33.1 | 1.2 | 5.1 | 0.4 |
| 2 0 −3 | 5.3741 | 16.48 | 2 | 53.4 | 2.6 | 8.9 | 1.0 |
| 2 0 4 | 4.4008 | 20.16 | 2 | 62.1 | 2.3 | 9.9 | 0.8 |
| 2 0 5 | 3.9139 | 22.70 | 2 | 72.9 | 2.5 | 14.6 | 1.4 |
| 0 0 7 | 3.8153 | 23.30 | 2 | 48.7 | 1.0 | 9.1 | 0.5 |
| 1 1 0 | 3.6302 | 24.50 | 4 | 54.1 | 2.3 | 11.1 | 1.4 |
| 1 1 −1 | 3.6091 | 24.65 | 4 | 90.3 | 6.4 | 18.4 | 3.9 |
| 1 1 −2 | 3.5253 | 25.24 | 4 | 152.0 | 17.2 | 31.1 | 10.5 |
| 2 0 6 | 3.4979 | 25.44 | 2 | 75.6 | 2.1 | 16.3 | 1.4 |
| 1 1 2 | 3.4811 | 25.57 | 4 | 55.4 | 2.2 | 11.2 | 1.3 |
| 2 0 −7 | 3.3983 | 26.20 | 2 | 120.7 | 5.0 | 26.1 | 3.5 |
| 1 1 −3 | 3.3911 | 26.26 | 4 | 103.2 | 7.3 | 21.9 | 4.9 |
| 0 0 8 | 3.3384 | 26.68 | 2 | 65.5 | 1.4 | 13.9 | 0.9 |
| 1 1 3 | 3.3325 | 26.73 | 4 | 77.9 | 4.0 | 16.1 | 2.5 |
| 1 1 −4 | 3.2231 | 27.65 | 4 | 81.7 | 4.1 | 18.4 | 3.1 |
| 4 0 −1 | 3.1669 | 28.16 | 2 | 114.8 | 3.9 | 24.9 | 2.8 |
| 4 0 0 | 3.1565 | 28.25 | 2 | 254.3 | 19.0 | 56.2 | 13.9 |
| 1 1 4 | 3.1564 | 28.25 | 4 | 55.0 | 1.8 | 11.5 | 1.2 |
| 2 0 7 | 3.1469 | 28.34 | 2 | 158.0 | 7.3 | 37.4 | 6.1 |
| 4 0 −2 | 3.1332 | 28.46 | 2 | 65.9 | 1.3 | 15.1 | 1.0 |
| 4 0 1 | 3.1035 | 28.74 | 2 | 123.5 | 4.3 | 27.2 | 3.2 |
| 2 0 −8 | 3.0629 | 29.13 | 2 | 316.5 | 27.5 | 70.9 | 20.9 |
| 4 0 −3 | 3.0597 | 29.16 | 2 | 122.0 | 4.1 | 29.0 | 3.5 |
| 1 1 −5 | 3.0378 | 29.38 | 4 | 151.0 | 12.3 | 36.0 | 10.6 |
| 4 0 2 | 3.0140 | 29.62 | 2 | 87.4 | 2.0 | 19.3 | 1.5 |
| 4 0 −4 | 2.9543 | 30.23 | 2 | 202.0 | 10.3 | 50.3 | 9.8 |
| 4 0 3 | 2.8970 | 30.84 | 2 | 68.6 | 1.1 | 15.7 | 0.9 |
| 2 0 8 | 2.8509 | 31.35 | 2 | 353.4 | 29.3 | 87.7 | 27.9 |
| 1 1 −6 | 2.8482 | 31.38 | 4 | 284.5 | 37.9 | 71.0 | 36.4 |
| 4 0 −5 | 2.8269 | 31.62 | 2 | 326.7 | 24.6 | 84.4 | 25.4 |
| 3 1 0 | 2.8164 | 31.75 | 4 | 51.3 | 1.2 | 14.6 | 1.5 |
| 3 1 1 | 2.7841 | 32.12 | 4 | 89.7 | 3.6 | 24.9 | 4.3 |
| 2 0 −9 | 2.7799 | 32.17 | 2 | 83.8 | 1.6 | 19.4 | 1.3 |
| 3 1 −3 | 2.7312 | 32.76 | 4 | 56.6 | 1.4 | 17.8 | 2.1 |
| 3 1 2 | 2.7241 | 32.85 | 4 | 485.7 | 100.0 | 122.7 | 100.0 |
| 0 0 10 | 2.6707 | 33.53 | 2 | 89.6 | 1.6 | 20.1 | 1.3 |
| 1 1 −7 | 2.6633 | 33.62 | 4 | 344.8 | 47.9 | 90.1 | 51.6 |
| 4 0 5 | 2.6199 | 34.20 | 2 | 108.5 | 2.3 | 25.0 | 1.9 |
| 2 0 9 | 2.6002 | 34.46 | 2 | 306.9 | 18.0 | 81.0 | 19.9 |
| 4 0 −8 | 2.3998 | 37.45 | 2 | 81.5 | 1.1 | 22.8 | 1.4 |
| 1 1 9 | 2.2700 | 39.67 | 4 | 70.3 | 1.4 | 16.6 | 1.3 |
| 3 1 7 | 2.2056 | 40.88 | 4 | 94.4 | 2.3 | 21.8 | 2.1 |
| 1 1 −10 | 2.1773 | 41.44 | 4 | 81.0 | 1.7 | 23.5 | 2.4 |
| 4 0 −10 | 2.1320 | 42.36 | 2 | 95.4 | 1.1 | 28.8 | 1.7 |
| 1 1 10 | 2.1261 | 42.48 | 4 | 200.2 | 9.6 | 48.2 | 9.7 |
| 6 0 −1 | 2.1122 | 42.78 | 2 | 75.5 | 0.7 | 24.1 | 1.2 |
| 3 1 8 | 2.0937 | 43.17 | 4 | 67.4 | 1.1 | 15.4 | 1.0 |
| 1 1 −11 | 2.0418 | 44.33 | 4 | 74.4 | 1.2 | 20.9 | 1.7 |
| 6 0 3 | 2.0093 | 45.08 | 2 | 102.8 | 1.1 | 30.7 | 1.8 |
| 5 1 −5 | 2.0055 | 45.18 | 4 | 127.6 | 3.4 | 32.0 | 3.8 |
| 2 0 −13 | 2.0054 | 45.18 | 2 | 235.1 | 5.8 | 66.8 | 8.3 |
| 1 1 11 | 1.9953 | 45.42 | 4 | 68.7 | 1.0 | 18.6 | 1.3 |
| 3 1 9 | 1.9861 | 45.64 | 4 | 74.8 | 1.1 | 18.0 | 1.2 |
| 6 0 4 | 1.9590 | 46.31 | 2 | 344.2 | 11.7 | 96.9 | 16.8 |
| 5 1 −6 | 1.9556 | 46.39 | 4 | 301.1 | 17.9 | 77.8 | 21.6 |
| 6 0 −7 | 1.9141 | 47.46 | 2 | 85.0 | 0.7 | 24.3 | 1.0 |
| 5 1 −7 | 1.8995 | 47.85 | 4 | 125.3 | 2.9 | 32.9 | 3.7 |
| 0 2 0 | 1.8951 | 47.97 | 2 | 447.7 | 18.3 | 127.0 | 27.2 |
| 3 1 −11 | 1.8941 | 47.99 | 4 | 69.7 | 0.9 | 18.3 | 1.1 |
| 3 1 10 | 1.8842 | 48.26 | 4 | 105.2 | 2.0 | 27.6 | 2.5 |
| 2 0 −14 | 1.8716 | 48.61 | 2 | 195.8 | 3.4 | 57.4 | 5.4 |
| 6 0 −8 | 1.8541 | 49.09 | 2 | 94.9 | 0.8 | 28.0 | 1.3 |
| 3 1 −12 | 1.7977 | 50.75 | 4 | 100.0 | 1.6 | 25.9 | 2.1 |
| 0 0 15 | 1.7805 | 51.27 | 2 | 108.8 | 0.9 | 29.5 | 1.3 |
| 2 0 −15 | 1.7538 | 52.11 | 2 | 89.8 | 0.6 | 27.6 | 1.1 |
| 3 1 −13 | 1.7076 | 53.63 | 4 | 107.5 | 1.6 | 29.6 | 2.5 |
| 3 1 12 | 1.6989 | 53.92 | 4 | 102.3 | 1.5 | 28.3 | 2.2 |
| 0 0 16 | 1.6692 | 54.96 | 2 | 125.5 | 1.1 | 35.1 | 1.7 |
| 5 1 9 | 1.6595 | 55.31 | 4 | 102.3 | 1.4 | 29.7 | 2.3 |
| 2 2 −7 | 1.6551 | 55.47 | 4 | 88.5 | 1.0 | 23.9 | 1.5 |
| 6 0 9 | 1.6504 | 55.65 | 2 | 143.9 | 1.3 | 39.8 | 2.1 |
| 5 1 −11 | 1.6489 | 55.70 | 4 | 139.6 | 2.5 | 43.9 | 5.1 |
| 7 1 −2 | 1.6321 | 56.32 | 4 | 100.5 | 1.3 | 31.0 | 2.5 |
| 4 2 −1 | 1.6262 | 56.55 | 4 | 84.2 | 0.9 | 22.7 | 1.3 |
| 7 1 −3 | 1.6248 | 56.60 | 4 | 195.0 | 4.8 | 61.8 | 9.8 |
| 4 2 0 | 1.6248 | 56.60 | 4 | 192.0 | 4.6 | 52.5 | 7.1 |
| 3 1 −14 | 1.6238 | 56.64 | 4 | 112.5 | 1.6 | 32.1 | 2.6 |
| 2 2 7 | 1.6234 | 56.65 | 4 | 117.0 | 1.7 | 34.4 | 3.0 |
| 4 2 1 | 1.6174 | 56.88 | 4 | 94.8 | 1.1 | 25.8 | 1.7 |
| 2 2 −8 | 1.6116 | 57.11 | 4 | 239.3 | 7.0 | 66.2 | 11.1 |
| 4 2 −3 | 1.6111 | 57.13 | 4 | 90.3 | 1.0 | 26.7 | 1.8 |
| 7 1 2 | 1.6017 | 57.49 | 4 | 256.9 | 8.0 | 72.3 | 13.1 |
| 5 1 10 | 1.5965 | 57.70 | 4 | 288.2 | 10.0 | 87.3 | 19.0 |
| 4 2 −4 | 1.5951 | 57.75 | 4 | 153.2 | 2.8 | 47.1 | 5.5 |
| 5 1 −12 | 1.5861 | 58.11 | 4 | 157.7 | 2.9 | 50.3 | 6.2 |
| 1 1 15 | 1.5831 | 58.23 | 4 | 261.5 | 8.0 | 81.1 | 16.2 |
| 7 1 3 | 1.5804 | 58.34 | 4 | 97.7 | 1.1 | 27.1 | 1.8 |
| 2 2 8 | 1.5782 | 58.43 | 4 | 269.5 | 8.5 | 82.2 | 16.6 |
| 8 0 −3 | 1.5777 | 58.45 | 2 | 120.9 | 0.9 | 33.5 | 1.4 |
| 4 2 −5 | 1.5741 | 58.60 | 4 | 251.4 | 7.3 | 79.6 | 15.5 |
| 0 0 17 | 1.5710 | 58.72 | 2 | 164.1 | 1.6 | 45.5 | 2.5 |
| 8 0 −4 | 1.5666 | 58.90 | 2 | 250.5 | 3.6 | 71.1 | 6.1 |
| 7 1 4 | 1.5545 | 59.41 | 4 | 76.0 | 0.6 | 20.9 | 1.0 |
| 8 0 −5 | 1.5505 | 59.58 | 2 | 165.4 | 1.5 | 48.0 | 2.7 |
| 3 1 −15 | 1.5460 | 59.77 | 4 | 236.9 | 6.2 | 67.7 | 10.8 |
| 6 0 −13 | 1.5382 | 60.11 | 2 | 272.9 | 4.1 | 78.7 | 7.3 |
| 4 2 5 | 1.5355 | 60.22 | 4 | 84.1 | 0.8 | 23.5 | 1.3 |
| 5 1 11 | 1.5351 | 60.24 | 4 | 178.4 | 3.5 | 57.9 | 7.8 |
| 2 2 9 | 1.5315 | 60.39 | 4 | 239.2 | 6.2 | 76.7 | 13.7 |
| 1 1 −16 | 1.5311 | 60.41 | 4 | 87.4 | 0.8 | 24.9 | 1.4 |
| 7 1 5 | 1.5250 | 60.68 | 4 | 75.9 | 0.6 | 22.2 | 1.1 |
| 7 1 −8 | 1.5111 | 61.29 | 4 | 90.2 | 0.9 | 31.1 | 2.2 |
| 1 1 16 | 1.5024 | 61.69 | 4 | 160.2 | 2.7 | 51.4 | 6.0 |
| 4 2 −8 | 1.4873 | 62.39 | 4 | 63.5 | 0.4 | 21.4 | 1.0 |
| 2 0 −18 | 1.4731 | 63.06 | 2 | 123.2 | 0.7 | 38.9 | 1.6 |
| 6 0 12 | 1.4669 | 63.35 | 2 | 121.0 | 0.7 | 36.0 | 1.4 |
| 7 1 7 | 1.4573 | 63.82 | 4 | 79.5 | 0.6 | 23.2 | 1.2 |
| 1 1 17 | 1.4289 | 65.24 | 4 | 88.9 | 0.7 | 30.3 | 1.9 |
| 2 0 18 | 1.4173 | 65.84 | 2 | 108.7 | 0.5 | 32.8 | 1.1 |
| 4 2 −10 | 1.4164 | 65.89 | 4 | 76.0 | 0.5 | 27.3 | 1.5 |
| 8 0 −10 | 1.4134 | 66.05 | 2 | 98.2 | 0.4 | 34.3 | 1.2 |
| 6 2 −1 | 1.4106 | 66.20 | 4 | 60.3 | 0.3 | 22.8 | 1.1 |
| 7 1 9 | 1.3829 | 67.70 | 4 | 65.2 | 0.4 | 24.5 | 1.2 |
| 6 2 3 | 1.3786 | 67.94 | 4 | 84.3 | 0.6 | 29.5 | 1.7 |
| 2 2 −13 | 1.3774 | 68.01 | 4 | 188.4 | 3.0 | 63.1 | 7.8 |
| 6 2 4 | 1.3621 | 68.88 | 4 | 273.7 | 6.1 | 90.6 | 15.9 |
| 1 1 18 | 1.3616 | 68.90 | 4 | 86.4 | 0.6 | 28.2 | 1.5 |
| 4 0 17 | 1.3602 | 68.99 | 2 | 249.8 | 2.5 | 82.9 | 6.6 |
| 5 1 −16 | 1.3555 | 69.26 | 4 | 109.5 | 1.0 | 36.0 | 2.5 |

### Limits

Texture, absorption, anomalous scattering and diffuse scattering are left out. Each ordering is periodic, so lines that come only from its order would be weaker, broader or absent in a disordered sample.

## Local structure and the atoms' vibrations of polymorph F3

The phonons here are calculated in the learned interatomic potential that was used for the structure search.

Total scattering and X-ray absorption fine structure see distances between atoms, blurred by vibration. Neighbours tend to move together, so the blur is less than their separate motions would give. For two atoms joined by the unit vector d, the mean square relative displacement is σ² = d·U₁·d + d·U₂·d − 2⟨(d·u₁)(d·u₂)⟩, where U is an atom's own mean square displacement and the last term is summed over all the phonons with their phases.

Polymorph F3's values are those of ordering F3-1 (Cm, 20 atoms) alone. It stands for 98% of the weight at 300 K, which is its own and that of any other orderings that weren't calculated and are assigned to it. It is periodic, so disorder among the sites isn't included.

### Polymorph F3

The phonons are the learned potential's, from a supercell of 1400 atoms and a mesh of 22×12×2 wave vectors. Distances are those of its static structure, with no thermal expansion.

#### Near contacts

Each row is a set of contacts that symmetry makes equal, in the first shell of its two elements. Two elements are listed if their shortest distance is within 1.25 times the larger of their nearest-neighbour distances. A shell ends at the widest gap in their distances that begins within 1.35 times the shortest. σ² is in Å². The last column is the share of the two atoms' separate motion at 300 K that their moving together removes.

| Pair | Length (Å) | In the primitive cell | σ² at 20 K | σ² at 100 K | σ² at 200 K | σ² at 300 K | σ² at 450 K | σ² at 600 K | Correlation |
| --- | --- | --- | --- | --- | --- | --- | --- | --- | --- |
| Al–Al | 3.727 | 1 | 0.0065 | 0.0087 | 0.0137 | 0.0194 | 0.0283 | 0.0374 | 11% |
| Al–Al | 3.727 | 1 | 0.0070 | 0.0100 | 0.0163 | 0.0232 | 0.0340 | 0.0450 | 7% |
| Al–Al | 3.727 | 1 | 0.0068 | 0.0095 | 0.0153 | 0.0217 | 0.0318 | 0.0420 | 8% |
| Al–Al | 3.727 | 1 | 0.0065 | 0.0091 | 0.0145 | 0.0206 | 0.0301 | 0.0398 | 12% |
| Sr–Al | 3.500 | 2 | 0.0055 | 0.0083 | 0.0141 | 0.0203 | 0.0299 | 0.0397 | 33% |
| Y–Al | 3.059 | 2 | 0.0039 | 0.0047 | 0.0069 | 0.0096 | 0.0139 | 0.0183 | 60% |
| Y–Al | 3.073 | 2 | 0.0039 | 0.0046 | 0.0069 | 0.0095 | 0.0138 | 0.0181 | 60% |
| Y–Al | 3.085 | 2 | 0.0039 | 0.0046 | 0.0068 | 0.0095 | 0.0137 | 0.0180 | 57% |
| Y–Al | 3.085 | 2 | 0.0039 | 0.0046 | 0.0068 | 0.0095 | 0.0137 | 0.0180 | 57% |
| Y–Al | 3.095 | 2 | 0.0041 | 0.0050 | 0.0075 | 0.0105 | 0.0152 | 0.0200 | 60% |
| Y–Al | 3.109 | 2 | 0.0041 | 0.0050 | 0.0075 | 0.0105 | 0.0152 | 0.0200 | 58% |
| Y–Al | 3.117 | 2 | 0.0041 | 0.0049 | 0.0075 | 0.0104 | 0.0151 | 0.0199 | 55% |
| Y–Al | 3.121 | 2 | 0.0041 | 0.0051 | 0.0078 | 0.0109 | 0.0158 | 0.0208 | 58% |
| Y–Al | 3.134 | 2 | 0.0042 | 0.0052 | 0.0080 | 0.0113 | 0.0164 | 0.0216 | 54% |
| Y–Al | 3.138 | 2 | 0.0044 | 0.0054 | 0.0082 | 0.0116 | 0.0169 | 0.0222 | 53% |
| Y–Al | 3.154 | 2 | 0.0043 | 0.0053 | 0.0082 | 0.0115 | 0.0167 | 0.0220 | 52% |
| Y–Al | 3.156 | 2 | 0.0043 | 0.0054 | 0.0084 | 0.0118 | 0.0172 | 0.0226 | 54% |
| Y–Al | 3.208 | 2 | 0.0045 | 0.0058 | 0.0091 | 0.0129 | 0.0188 | 0.0248 | 45% |
| Y–Al | 3.212 | 2 | 0.0045 | 0.0058 | 0.0091 | 0.0129 | 0.0188 | 0.0249 | 45% |
| Y–Al | 3.218 | 2 | 0.0045 | 0.0059 | 0.0093 | 0.0132 | 0.0193 | 0.0255 | 46% |
| Sr–Sr | 3.727 | 1 | 0.0037 | 0.0062 | 0.0112 | 0.0164 | 0.0243 | 0.0323 | 61% |
| Sr–Sr | 3.727 | 1 | 0.0038 | 0.0063 | 0.0114 | 0.0167 | 0.0248 | 0.0329 | 51% |
| Sr–Sr | 3.727 | 1 | 0.0036 | 0.0060 | 0.0107 | 0.0156 | 0.0231 | 0.0307 | 53% |
| Sr–Sr | 3.786 | 1 | 0.0040 | 0.0068 | 0.0122 | 0.0179 | 0.0267 | 0.0354 | 62% |
| Sr–Sr | 3.946 | 1 | 0.0043 | 0.0081 | 0.0150 | 0.0221 | 0.0329 | 0.0437 | 45% |
| Sr–Sr | 4.016 | 2 | 0.0045 | 0.0087 | 0.0160 | 0.0237 | 0.0353 | 0.0469 | 38% |
| Sr–Sr | 4.130 | 2 | 0.0045 | 0.0088 | 0.0162 | 0.0240 | 0.0357 | 0.0475 | 29% |
| Sr–Sr | 4.435 | 2 | 0.0049 | 0.0105 | 0.0196 | 0.0291 | 0.0434 | 0.0577 | 12% |
| Sr–Y | 3.522 | 1 | 0.0034 | 0.0054 | 0.0096 | 0.0140 | 0.0207 | 0.0275 | 48% |
| Sr–Y | 3.654 | 1 | 0.0036 | 0.0060 | 0.0108 | 0.0158 | 0.0234 | 0.0311 | 37% |
| Sr–Y | 3.690 | 2 | 0.0036 | 0.0062 | 0.0110 | 0.0161 | 0.0240 | 0.0318 | 44% |
| Sr–Y | 3.861 | 2 | 0.0037 | 0.0065 | 0.0116 | 0.0171 | 0.0254 | 0.0337 | 32% |
| Sr–Y | 3.937 | 2 | 0.0041 | 0.0077 | 0.0140 | 0.0206 | 0.0307 | 0.0408 | 31% |
| Sr–Y | 3.946 | 1 | 0.0043 | 0.0086 | 0.0158 | 0.0234 | 0.0348 | 0.0463 | 33% |
| Sr–Y | 4.003 | 2 | 0.0046 | 0.0094 | 0.0175 | 0.0259 | 0.0386 | 0.0513 | 27% |
| Sr–Y | 4.261 | 2 | 0.0050 | 0.0109 | 0.0204 | 0.0302 | 0.0451 | 0.0600 | 13% |
| Y–Y | 3.339 | 2 | 0.0027 | 0.0038 | 0.0064 | 0.0092 | 0.0136 | 0.0180 | 54% |
| Y–Y | 3.359 | 2 | 0.0028 | 0.0040 | 0.0068 | 0.0098 | 0.0144 | 0.0191 | 56% |
| Y–Y | 3.377 | 2 | 0.0028 | 0.0040 | 0.0068 | 0.0098 | 0.0144 | 0.0191 | 53% |
| Y–Y | 3.389 | 1 | 0.0029 | 0.0042 | 0.0072 | 0.0104 | 0.0154 | 0.0204 | 44% |
| Y–Y | 3.413 | 2 | 0.0030 | 0.0045 | 0.0077 | 0.0111 | 0.0164 | 0.0218 | 54% |
| Y–Y | 3.432 | 1 | 0.0030 | 0.0045 | 0.0078 | 0.0113 | 0.0167 | 0.0221 | 45% |
| Y–Y | 3.436 | 2 | 0.0030 | 0.0044 | 0.0075 | 0.0108 | 0.0160 | 0.0212 | 48% |
| Y–Y | 3.442 | 2 | 0.0030 | 0.0044 | 0.0075 | 0.0108 | 0.0160 | 0.0212 | 49% |
| Y–Y | 3.499 | 1 | 0.0032 | 0.0051 | 0.0089 | 0.0130 | 0.0192 | 0.0255 | 39% |
| Y–Y | 3.529 | 2 | 0.0031 | 0.0048 | 0.0083 | 0.0120 | 0.0178 | 0.0236 | 38% |
| Y–Y | 3.529 | 1 | 0.0033 | 0.0054 | 0.0096 | 0.0140 | 0.0208 | 0.0276 | 38% |
| Y–Y | 3.542 | 1 | 0.0032 | 0.0049 | 0.0086 | 0.0125 | 0.0184 | 0.0245 | 38% |
| Y–Y | 3.581 | 2 | 0.0033 | 0.0051 | 0.0089 | 0.0129 | 0.0192 | 0.0254 | 44% |
| Y–Y | 3.586 | 1 | 0.0033 | 0.0052 | 0.0091 | 0.0134 | 0.0198 | 0.0263 | 35% |
| Y–Y | 3.591 | 2 | 0.0033 | 0.0051 | 0.0089 | 0.0129 | 0.0192 | 0.0254 | 42% |
| Y–Y | 3.594 | 1 | 0.0033 | 0.0053 | 0.0093 | 0.0135 | 0.0201 | 0.0266 | 35% |
| Y–Y | 3.607 | 1 | 0.0036 | 0.0062 | 0.0111 | 0.0163 | 0.0242 | 0.0322 | 37% |
| Y–Y | 3.617 | 2 | 0.0033 | 0.0052 | 0.0091 | 0.0133 | 0.0197 | 0.0262 | 41% |
| Y–Y | 3.626 | 1 | 0.0036 | 0.0060 | 0.0108 | 0.0158 | 0.0234 | 0.0311 | 31% |
| Y–Y | 3.630 | 1 | 0.0034 | 0.0054 | 0.0096 | 0.0140 | 0.0208 | 0.0276 | 31% |
| Y–Y | 3.641 | 2 | 0.0033 | 0.0053 | 0.0092 | 0.0135 | 0.0200 | 0.0265 | 37% |
| Y–Y | 3.646 | 2 | 0.0034 | 0.0055 | 0.0098 | 0.0143 | 0.0212 | 0.0281 | 37% |
| Y–Y | 3.673 | 1 | 0.0037 | 0.0064 | 0.0115 | 0.0169 | 0.0251 | 0.0334 | 28% |
| Y–Y | 3.696 | 2 | 0.0034 | 0.0054 | 0.0095 | 0.0139 | 0.0206 | 0.0273 | 30% |
| Y–Y | 3.709 | 2 | 0.0034 | 0.0056 | 0.0099 | 0.0145 | 0.0215 | 0.0286 | 30% |
| Y–Y | 3.717 | 1 | 0.0036 | 0.0061 | 0.0110 | 0.0161 | 0.0238 | 0.0317 | 24% |
| Y–Y | 3.720 | 2 | 0.0034 | 0.0056 | 0.0099 | 0.0144 | 0.0214 | 0.0284 | 28% |
| Y–Y | 3.723 | 2 | 0.0034 | 0.0055 | 0.0097 | 0.0142 | 0.0211 | 0.0280 | 27% |
| Y–Y | 3.727 | 1 | 0.0036 | 0.0062 | 0.0111 | 0.0162 | 0.0241 | 0.0320 | 25% |
| Y–Y | 3.727 | 1 | 0.0036 | 0.0063 | 0.0113 | 0.0166 | 0.0247 | 0.0328 | 21% |
| Y–Y | 3.727 | 1 | 0.0037 | 0.0065 | 0.0117 | 0.0172 | 0.0256 | 0.0340 | 23% |
| Y–Y | 3.727 | 1 | 0.0036 | 0.0065 | 0.0118 | 0.0173 | 0.0257 | 0.0342 | 14% |
| Y–Y | 3.727 | 1 | 0.0036 | 0.0060 | 0.0108 | 0.0158 | 0.0235 | 0.0312 | 34% |
| Y–Y | 3.727 | 1 | 0.0037 | 0.0063 | 0.0113 | 0.0166 | 0.0247 | 0.0328 | 25% |
| Y–Y | 3.727 | 1 | 0.0036 | 0.0064 | 0.0116 | 0.0170 | 0.0253 | 0.0336 | 16% |
| Y–Y | 3.727 | 1 | 0.0037 | 0.0067 | 0.0121 | 0.0177 | 0.0264 | 0.0350 | 14% |
| Y–Y | 3.727 | 1 | 0.0037 | 0.0063 | 0.0112 | 0.0165 | 0.0245 | 0.0325 | 24% |
| Y–Y | 3.727 | 1 | 0.0035 | 0.0059 | 0.0105 | 0.0153 | 0.0227 | 0.0302 | 32% |
| Y–Y | 3.727 | 1 | 0.0037 | 0.0063 | 0.0114 | 0.0167 | 0.0248 | 0.0330 | 23% |
| Y–Y | 3.727 | 1 | 0.0036 | 0.0063 | 0.0114 | 0.0167 | 0.0247 | 0.0329 | 17% |
| Y–Y | 3.727 | 1 | 0.0034 | 0.0056 | 0.0099 | 0.0145 | 0.0214 | 0.0285 | 32% |
| Y–Y | 3.736 | 1 | 0.0038 | 0.0068 | 0.0123 | 0.0180 | 0.0268 | 0.0356 | 24% |
| Y–Y | 3.773 | 1 | 0.0038 | 0.0069 | 0.0125 | 0.0184 | 0.0273 | 0.0363 | 18% |

Where a shell is narrow, a measurement sees its thermal σ² and the static variance of its lengths added together. By kind, and split at any gap of over 0.2 Å, these are:

| Pair | Contacts in the primitive cell | Mean length (Å) | Static variance (Å²) | Thermal σ² at 20 K (Å²) | At 300 K | Range of lengths (Å) | Range of σ² at 300 K |
| --- | --- | --- | --- | --- | --- | --- | --- |
| Al–Al | 4 | 3.727 | 0.0000 | 0.0067 | 0.0212 | 3.727 to 3.727 | 0.0194 to 0.0232 |
| Sr–Al | 2 | 3.500 | 0.0000 | 0.0055 | 0.0203 | 3.500 to 3.500 | 0.0203 to 0.0203 |
| Y–Al | 30 | 3.131 | 0.0024 | 0.0042 | 0.0110 | 3.059 to 3.218 | 0.0095 to 0.0132 |
| Sr–Sr from 3.73 Å | 9 | 3.912 | 0.0263 | 0.0041 | 0.0204 | 3.727 to 4.130 | 0.0156 to 0.0240 |
| Sr–Sr from 4.43 Å | 2 | 4.435 | 0.0000 | 0.0049 | 0.0291 | 4.435 to 4.435 | 0.0291 to 0.0291 |
| Sr–Y from 3.52 Å | 11 | 3.828 | 0.0239 | 0.0039 | 0.0193 | 3.522 to 4.003 | 0.0140 to 0.0259 |
| Sr–Y from 4.26 Å | 2 | 4.261 | 0.0000 | 0.0050 | 0.0302 | 4.261 to 4.261 | 0.0302 to 0.0302 |
| Y–Y | 59 | 3.600 | 0.0172 | 0.0033 | 0.0138 | 3.339 to 3.773 | 0.0092 to 0.0184 |

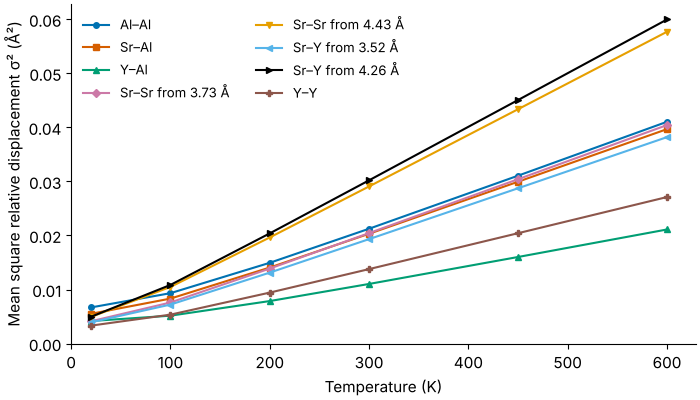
The mean σ² of each kind of near contact in F3. A stiff bond has a small value that rises slowly.

#### Pair distribution

Every pair within 13.5 Å adds a Gaussian of variance σ² at its distance. With ρᵢⱼ(r) the pairs of two elements per Å and per atom, each counted from both of its atoms, ρ the atoms per Å³ and w an element's weight, G(r) = Σ wᵢ·wⱼ·ρᵢⱼ(r)/(⟨w⟩²·r) − 4πr·ρ. Here ρ = 1/31.234. For X-rays w is taken as the atomic number, and for neutrons it is the natural element's scattering length in pymatgen's table. At 300 K, in 1/Å²:

| r (Å) | X-rays | neutrons |
| --- | --- | --- |
| 1.20 | −0.48 | −0.48 |
| 1.30 | −0.52 | −0.52 |
| 1.40 | −0.56 | −0.56 |
| 1.50 | −0.60 | −0.60 |
| 1.60 | −0.64 | −0.64 |
| 1.70 | −0.68 | −0.68 |
| 1.80 | −0.72 | −0.72 |
| 1.90 | −0.76 | −0.76 |
| 2.00 | −0.80 | −0.80 |
| 2.10 | −0.84 | −0.84 |
| 2.20 | −0.89 | −0.89 |
| 2.30 | −0.93 | −0.93 |
| 2.40 | −0.97 | −0.97 |
| 2.50 | −1.01 | −1.01 |
| 2.60 | −1.05 | −1.05 |
| 2.70 | −1.09 | −1.09 |
| 2.80 | −1.11 | −1.10 |
| 2.90 | −0.96 | −0.90 |
| 3.00 | −0.35 | −0.10 |
| 3.10 | 0.28 | 0.72 |
| 3.20 | 0.32 | 0.65 |
| 3.30 | 0.81 | 0.91 |
| 3.40 | 1.85 | 1.81 |
| 3.50 | 2.82 | 2.71 |
| 3.60 | 3.91 | 3.74 |
| 3.70 | 4.06 | 3.85 |
| 3.80 | 2.58 | 2.40 |
| 3.90 | 0.82 | 0.70 |
| 4.00 | −0.14 | −0.20 |
| 4.10 | −0.52 | −0.55 |
| 4.20 | −0.75 | −0.74 |
| 4.30 | −0.95 | −0.92 |
| 4.40 | −1.15 | −1.14 |
| 4.50 | −1.39 | −1.39 |
| 4.60 | −1.60 | −1.60 |
| 4.70 | −1.68 | −1.69 |
| 4.80 | −1.56 | −1.57 |
| 4.90 | −1.14 | −1.16 |
| 5.00 | −0.41 | −0.46 |
| 5.10 | 0.36 | 0.28 |
| 5.20 | 0.61 | 0.53 |
| 5.30 | 0.18 | 0.12 |
| 5.40 | −0.42 | −0.41 |
| 5.50 | −0.75 | −0.64 |
| 5.60 | −0.88 | −0.71 |
| 5.70 | −1.04 | −0.86 |
| 5.80 | −1.22 | −1.09 |
| 5.90 | −1.25 | −1.12 |
| 6.00 | −0.83 | −0.66 |
| 6.10 | 0.11 | 0.33 |
| 6.20 | 1.34 | 1.50 |
| 6.30 | 2.64 | 2.67 |
| 6.40 | 3.85 | 3.74 |
| 6.50 | 4.38 | 4.18 |
| 6.60 | 3.59 | 3.42 |
| 6.70 | 1.81 | 1.73 |
| 6.80 | 0.12 | 0.13 |
| 6.90 | −0.86 | −0.85 |
| 7.00 | −1.32 | −1.35 |
| 7.10 | −1.56 | −1.61 |
| 7.20 | −1.59 | −1.66 |
| 7.30 | −1.36 | −1.44 |
| 7.40 | −1.13 | −1.20 |
| 7.50 | −1.31 | −1.37 |
| 7.60 | −1.83 | −1.85 |
| 7.70 | −2.21 | −2.20 |
| 7.80 | −2.27 | −2.23 |
| 7.90 | −2.06 | −2.00 |
| 8.00 | −1.47 | −1.42 |

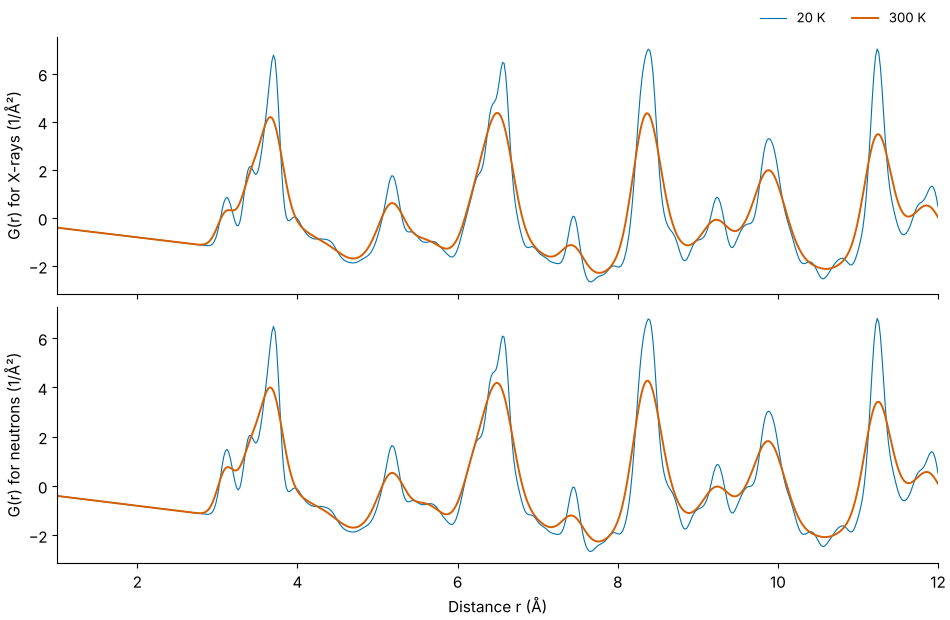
The reduced pair distribution function of F3 at 20 and 300 K, weighted for X-rays and for neutrons. The peaks' widths come from harmonic vibration alone, with no instrument's blur.

#### Kinetic energies and isotopes

An atom's kinetic energy K is half of its share of every mode's energy, and its mean force constant is its mass times its mean square angular frequency. K exceeds the classical 3kT/2 by an amount that, when hot, goes as the force constant over the mass, so among one element's sites the stiffest draws the heavy isotopes most. Modes too soft to count elsewhere are given their classical energy here. For a nominal isotope one unit heavier than the element's mean mass m, whether or not it has one, ln β = (K/kT − 3/2)/(m + 1), to first order in the mass. For the first site below at 300 K that is (42.139/25.852 − 1.5)/(26.98 + 1) = 4.65×10⁻³. Between two phases at equilibrium the difference of their 1000 ln β is the vibrational part of the fractionation, per thousand. In the heaviest elements the nucleus's size matters more.

| Element | Atoms | Nearest neighbour (Å) | K at 20 K (meV) | K at 300 K | K at 600 K | Force constant (N/m) | 1000 ln β at 300 K | At 600 K |
| --- | --- | --- | --- | --- | --- | --- | --- | --- |
| Al | 1 | 3.085 | 19.320 | 42.139 | 79.262 | 73 | 4.65 | 1.18 |
| Al | 1 | 3.059 | 18.963 | 42.028 | 79.205 | 71 | 4.49 | 1.14 |
| Al | 1 | 3.109 | 19.170 | 42.075 | 79.228 | 72 | 4.56 | 1.16 |
| Al | 1 | 3.095 | 19.665 | 42.252 | 79.320 | 76 | 4.80 | 1.22 |
| Sr | 1 | 3.727 | 7.655 | 39.330 | 77.833 | 39 | 0.24 | 0.06 |
| Sr | 1 | 3.500 | 8.611 | 39.466 | 77.901 | 48 | 0.30 | 0.08 |
| Sr | 1 | 3.690 | 8.136 | 39.400 | 77.868 | 43 | 0.27 | 0.07 |
| Y | 1 | 3.134 | 10.579 | 39.836 | 78.088 | 75 | 0.46 | 0.11 |
| Y | 1 | 3.109 | 10.361 | 39.806 | 78.073 | 73 | 0.44 | 0.11 |
| Y | 1 | 3.059 | 10.237 | 39.793 | 78.067 | 72 | 0.44 | 0.11 |
| Y | 1 | 3.085 | 11.235 | 39.995 | 78.169 | 87 | 0.52 | 0.13 |
| Y | 1 | 3.095 | 9.808 | 39.687 | 78.013 | 65 | 0.39 | 0.10 |
| Y | 1 | 3.218 | 10.242 | 39.754 | 78.046 | 69 | 0.42 | 0.11 |
| Y | 1 | 3.073 | 11.029 | 39.956 | 78.149 | 84 | 0.51 | 0.13 |
| Y | 1 | 3.085 | 11.196 | 39.988 | 78.165 | 86 | 0.52 | 0.13 |
| Y | 1 | 3.156 | 10.361 | 39.787 | 78.064 | 72 | 0.43 | 0.11 |
| Y | 1 | 3.138 | 10.263 | 39.782 | 78.061 | 71 | 0.43 | 0.11 |
| Y | 1 | 3.121 | 10.343 | 39.799 | 78.070 | 73 | 0.44 | 0.11 |
| Y | 1 | 3.117 | 11.097 | 39.957 | 78.150 | 84 | 0.51 | 0.13 |
| Y | 1 | 3.154 | 10.278 | 39.777 | 78.059 | 71 | 0.43 | 0.11 |

### Limits

The motion is harmonic, so the peaks are symmetric. These values have no error bar of their own. A shell ends at the widest gap in its distances that begins within 1.35 times the shortest. For loose contacts a small change of structure can move that end far, so their counts and means can't be compared between polymorphs. The Al–Al contacts stop at 3.727 Å, and the next is at 5.141 Å.

## Optical properties of Sr3Y13Al4 in polymorph F3

Values are weighted means over 2 orderings of this polymorph, ordering F3-1 (Cm) (98%) and ordering F3-3 (Cm) (1%), which together stand for 100% of its weight at 300 K. Each one's share includes the orderings that it stands for, which have no DFT of their own.

### Ordering F3-1 (Cm)

#### Set-up

The cell has 20 atoms, and these vectors in Å, which fix the axes x, y and z and all fractional coordinates: a₁ = (0.0000, -3.7725, 0.0000); a₂ = (-6.3249, 1.8862, 0.0506); a₃ = (2.1502, 0.0000, -26.6089). The ground state is that of r²SCAN+rVV10 in VASP, at 600 eV on a 9×5×2 mesh, with 185 valence electrons.

```
       N       E                     dE             d eps       ncg     rms          rms(c)
DAV:   1    -0.969940640813E+03   -0.96994E+03   -0.46754E+03 15632   0.141E+02    0.109E+02
DAV:   2    -0.329296122793E+04   -0.23230E+04   -0.50164E+04 17024   0.223E+02    0.614E+02
DAV:   3    -0.126282780884E+04    0.20301E+04   -0.36077E+03 15464   0.145E+02    0.343E+02
DAV:   4    -0.461052660946E+03    0.80178E+03   -0.43363E+03 16232   0.662E+01    0.966E+01
DAV:   5    -0.397862588027E+03    0.63190E+02   -0.10783E+03 13320   0.625E+01    0.706E+01
DAV:   6    -0.400923875296E+03   -0.30613E+01   -0.68492E+02 15728   0.304E+01    0.873E+01
DAV:   7    -0.352424364210E+03    0.48500E+02   -0.25851E+02 14704   0.200E+01    0.521E+01
DAV:   8    -0.358162490746E+03   -0.57381E+01   -0.78013E+01 14696   0.110E+01    0.530E+01
DAV:   9    -0.362844211752E+03   -0.46817E+01   -0.12090E+01 14128   0.567E+00    0.565E+01
DAV:  10    -0.357130174983E+03    0.57140E+01   -0.99645E+00 13200   0.382E+00    0.445E+01
DAV:  11    -0.357112641524E+03    0.17533E-01   -0.54507E+00 13280   0.407E+00    0.403E+01
DAV:  12    -0.353861782806E+03    0.32509E+01   -0.12445E+01 13776   0.522E+00    0.316E+01
DAV:  13    -0.353126863361E+03    0.73492E+00   -0.44257E+00 13520   0.398E+00    0.295E+01
DAV:  14    -0.352410267651E+03    0.71660E+00   -0.20345E+00 14040   0.276E+00    0.277E+01
DAV:  15    -0.352277810723E+03    0.13246E+00   -0.86399E-01 14248   0.201E+00    0.253E+01
DAV:  16    -0.351131670593E+03    0.11461E+01   -0.39863E+00 13864   0.308E+00    0.177E+01
DAV:  17    -0.350195108479E+03    0.93656E+00   -0.13641E+00 14192   0.182E+00    0.139E+01
DAV:  18    -0.349505913604E+03    0.68919E+00   -0.13189E+00 13408   0.184E+00    0.118E+01
DAV:  19    -0.349507738370E+03   -0.18248E-02   -0.20924E-01 13504   0.102E+00    0.108E+01
DAV:  20    -0.349361967136E+03    0.14577E+00   -0.12918E-01 13464   0.872E-01    0.901E+00
DAV:  21    -0.349417945202E+03   -0.55978E-01   -0.95374E-01 13496   0.251E+00    0.116E+01
DAV:  22    -0.349505162673E+03   -0.87217E-01   -0.26668E-01 14016   0.113E+00    0.125E+01
DAV:  23    -0.349407780148E+03    0.97383E-01   -0.23071E-01 13040   0.110E+00    0.984E+00
DAV:  24    -0.349097718265E+03    0.31006E+00   -0.17676E+00 13128   0.240E+00    0.657E+00
DAV:  25    -0.349136970903E+03   -0.39253E-01   -0.14854E-01 13616   0.939E-01    0.638E+00
DAV:  26    -0.349098629746E+03    0.38341E-01   -0.10037E-01 13480   0.773E-01    0.548E+00
DAV:  27    -0.348967580425E+03    0.13105E+00   -0.27888E-01 12736   0.118E+00    0.463E+00
DAV:  28    -0.348973135102E+03   -0.55547E-02   -0.10420E-01 13960   0.837E-01    0.380E+00
DAV:  29    -0.348968945486E+03    0.41896E-02   -0.13131E-02 13928   0.274E-01    0.382E+00
DAV:  30    -0.348970602149E+03   -0.16567E-02   -0.40390E-03 13704   0.158E-01    0.385E+00
DAV:  31    -0.348962825300E+03    0.77768E-02   -0.62727E-02 12968   0.551E-01    0.403E+00
DAV:  32    -0.348971425209E+03   -0.85999E-02   -0.35934E-02 12968   0.550E-01    0.456E+00
DAV:  33    -0.348952942593E+03    0.18483E-01   -0.15207E-02 12704   0.285E-01    0.453E+00
DAV:  34    -0.348936690658E+03    0.16252E-01   -0.18802E-02 14224   0.397E-01    0.449E+00
DAV:  35    -0.348923884932E+03    0.12806E-01   -0.29026E-02 13784   0.453E-01    0.476E+00
DAV:  36    -0.348919826218E+03    0.40587E-02   -0.15633E-02 14176   0.421E-01    0.507E+00
DAV:  37    -0.348920690135E+03   -0.86392E-03   -0.74889E-03 14288   0.307E-01    0.543E+00
DAV:  38    -0.348923857800E+03   -0.31677E-02   -0.15734E-02 13648   0.528E-01    0.609E+00
DAV:  39    -0.348941746609E+03   -0.17889E-01   -0.34110E-02 13840   0.679E-01    0.693E+00
DAV:  40    -0.348943050809E+03   -0.13042E-02   -0.66900E-03 13688   0.203E-01    0.707E+00
DAV:  41    -0.348941846175E+03    0.12046E-02   -0.77558E-04 15000   0.927E-02    0.704E+00
DAV:  42    -0.348941573812E+03    0.27236E-03   -0.13738E-04 13264   0.293E-02    0.701E+00
DAV:  43    -0.348942108404E+03   -0.53459E-03   -0.14245E-03 12888   0.115E-01    0.712E+00
DAV:  44    -0.348950198555E+03   -0.80902E-02   -0.11129E-02 12696   0.422E-01    0.710E+00
DAV:  45    -0.348954707377E+03   -0.45088E-02   -0.42447E-03 14008   0.182E-01    0.710E+00
DAV:  46    -0.348955153488E+03   -0.44611E-03   -0.36835E-04 13568   0.570E-02    0.696E+00
DAV:  47    -0.349001150107E+03   -0.45997E-01   -0.10051E-01 13680   0.137E+00    0.924E+00
DAV:  48    -0.349009387959E+03   -0.82379E-02   -0.31193E-02 13288   0.413E-01    0.100E+01
DAV:  49    -0.349028212569E+03   -0.18825E-01   -0.56563E-03 13304   0.224E-01    0.106E+01
DAV:  50    -0.349051825839E+03   -0.23613E-01   -0.92408E-03 14056   0.285E-01    0.114E+01
DAV:  51    -0.349082789990E+03   -0.30964E-01   -0.95396E-03 14240   0.259E-01    0.125E+01
DAV:  52    -0.349108911034E+03   -0.26121E-01   -0.16102E-02 12400   0.284E-01    0.122E+01
DAV:  53    -0.349128872188E+03   -0.19961E-01   -0.59618E-03 14112   0.185E-01    0.126E+01
DAV:  54    -0.349112990286E+03    0.15882E-01   -0.18700E-03 12856   0.112E-01    0.123E+01
DAV:  55    -0.349111558388E+03    0.14319E-02   -0.22456E-04 13728   0.352E-02    0.122E+01
DAV:  56    -0.349075771339E+03    0.35787E-01   -0.73083E-03 13336   0.255E-01    0.113E+01
DAV:  57    -0.348975850431E+03    0.99921E-01   -0.96570E-02 14400   0.869E-01    0.794E+00
DAV:  58    -0.348944242850E+03    0.31608E-01   -0.38179E-02 13928   0.569E-01    0.603E+00
DAV:  59    -0.348937639080E+03    0.66038E-02   -0.51857E-03 14776   0.206E-01    0.551E+00
DAV:  60    -0.348926068524E+03    0.11571E-01   -0.39354E-03 14152   0.200E-01    0.485E+00
DAV:  61    -0.348902002511E+03    0.24066E-01   -0.30402E-02 14360   0.576E-01    0.300E+00
DAV:  62    -0.348894678761E+03    0.73238E-02   -0.17738E-02 14512   0.424E-01    0.185E+00
DAV:  63    -0.348892008622E+03    0.26701E-02   -0.38782E-03 14672   0.234E-01    0.131E+00
DAV:  64    -0.348890366525E+03    0.16421E-02   -0.31659E-03 13896   0.218E-01    0.885E-01
DAV:  65    -0.348889853084E+03    0.51344E-03   -0.19218E-03 14376   0.158E-01    0.601E-01
DAV:  66    -0.348889775504E+03    0.77581E-04   -0.47184E-04 12336   0.638E-02    0.587E-01
DAV:  67    -0.348889733872E+03    0.41632E-04   -0.13883E-04 13856   0.379E-02    0.577E-01
DAV:  68    -0.348889647731E+03    0.86141E-04   -0.60349E-05 12000   0.283E-02    0.523E-01
DAV:  69    -0.348889561540E+03    0.86190E-04   -0.61592E-05 12912   0.315E-02    0.451E-01
DAV:  70    -0.348889474335E+03    0.87205E-04   -0.68873E-05 13344   0.365E-02    0.356E-01
DAV:  71    -0.348889424087E+03    0.50248E-04   -0.55233E-05 13272   0.286E-02    0.280E-01
DAV:  72    -0.348889376634E+03    0.47453E-04   -0.76304E-05 11680   0.332E-02    0.217E-01
DAV:  73    -0.348889346235E+03    0.30400E-04   -0.59377E-05 13224   0.315E-02    0.127E-01
DAV:  74    -0.348889339295E+03    0.69402E-05   -0.23252E-05 10416   0.164E-02    0.814E-02
DAV:  75    -0.348889335804E+03    0.34904E-05   -0.13043E-05  9008   0.140E-02
   1 F= -.34888934E+03 E0= -.34883109E+03  d E =-.116498E+00
```

Its density was then held while many empty bands were found on other meshes. ε₂ is the sum of the squared dipoles of all the vertical transitions at each energy, broadened by Gaussians of 0.2 eV, and ε₁ follows from it by the Kramers–Kronig relation. This treats electrons and holes as independent, so it has no excitons, no local fields and no transitions that need a phonon. These are the optical run's main settings.

```
ENCUT = 600
NBANDS = 278
ISMEAR = 0
SIGMA = 0.2
METAGGA = R2SCAN
LUSE_VDW = True
BPARAM = 11.95
CPARAM = 0.0093
ICHARG = 11
LOPTICS = True
OMEGAMAX = 120
NEDOS = 12001
CSHIFT = 0.01
```

#### Convergence

Bands cross the Fermi level, so there is no gap, and the free electrons screen light with a plasma energy ωp, which their velocities at the Fermi level set. The run has no spin. Magnetic order or a larger cell, which it doesn't allow, could open a gap. A run is complete up to its top band's lowest level, measured from the Fermi level, and VASP rounds the number of bands up to suit its processors.

On the 9×5×2 mesh VASP gives this tensor of ωp², in eV²:

```
 plasma frequency squared (from intraband transitions)
       1.226      -0.000      -0.073
      -0.000       4.069       0.000
      -0.073       0.000       1.178
```

On the 10×6×2 mesh VASP gives this tensor of ωp², in eV²:

```
 plasma frequency squared (from intraband transitions)
       1.368       0.000       0.019
       0.000       3.696       0.000
       0.019       0.000       0.992
```

On the 11×6×2 mesh VASP gives this tensor of ωp², in eV²:

```
 plasma frequency squared (from intraband transitions)
       1.268      -0.000      -0.073
      -0.000       3.681       0.000
      -0.073       0.000       1.057
```

| Mesh | Distinct points | Bands | Complete to (eV) | ωp² along x (eV²) | Along y | Along z |
| --- | --- | --- | --- | --- | --- | --- |
| 9×5×2 | 46 | 288 | 18.74 | 1.23 | 4.07 | 1.18 |
| 10×6×2 | 60 | 288 | 18.74 | 1.37 | 3.70 | 0.99 |
| 11×6×2 | 68 | 288 | 18.79 | 1.27 | 3.68 | 1.06 |

A metal's sums are rough, so the meshes are averaged. The free electrons add −ωp² / (ω (ω + iγ)) to the tensor, with an assumed damping γ of 0.1 eV. VASP's mean ωp² is 2.059 eV², whose root is 1.44 eV. That is rough, and its filling is smeared by 0.2 eV. The calculation of the carriers, which interpolates the bands to a far denser mesh, gave principal plasma energies of 0.969, 1.072 and 2.034 eV. Those are used from here on, along their own axes: 0.969 eV along (-0.08, 0.00, 1.00), 1.072 eV along (1.00, 0.00, 0.08) and 2.034 eV along (0.00, 1.00, 0.00).

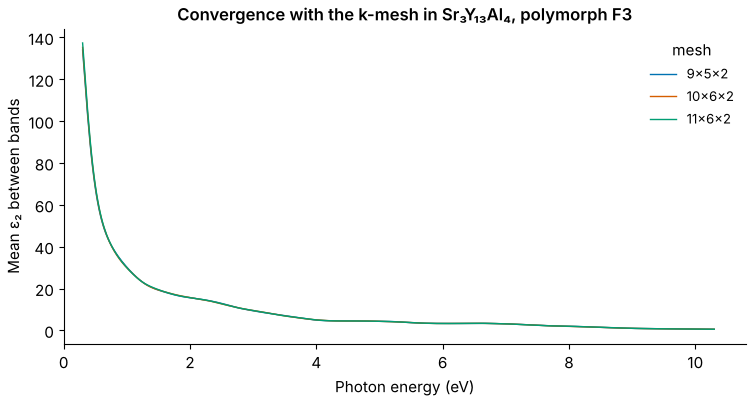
Ordering F3-1 (Cm). The mean ε₂ of transitions between bands on each k-mesh, as calculated, with no shift and no further smoothing.

#### The spectrum

 These are rows of VASP's imaginary part, every 0.1 eV and then every 0.5, on the 11×6×2 mesh, which has only the transitions between bands.

```
  frequency dependent IMAGINARY DIELECTRIC FUNCTION (independent particle, no local field effects) density-density
     E(ev)      X         Y         Z
    0.100000  126.493465   93.491418  148.023422
    0.200000  169.240512  124.344483  198.105577
    0.300000  142.234644  104.077172  165.925145
    0.400000  101.481825   74.311682  116.564443
    0.500000   73.122991   54.081904   81.378866
    0.600000   56.556815   43.498514   60.452178
    0.700000   46.434687   38.598233   47.560187
    0.800000   39.474732   36.103263   38.848020
    0.900000   34.044809   34.193627   32.619356
    1.000000   29.509202   32.159788   28.219678
    1.100000   25.684887   29.764089   25.045777
    1.200000   22.649077   27.248558   22.539281
    1.300000   20.625268   25.084168   20.586320
    1.400000   19.470512   23.326090   19.119692
    1.500000   18.680551   21.791215   17.906157
    1.600000   17.936863   20.451364   16.862479
    1.700000   17.166940   19.298046   16.069581
    1.800000   16.401597   18.225452   15.597201
    1.900000   15.780102   17.135890   15.439620
    2.000000   15.370899   16.047228   15.452824
    2.100000   15.066925   15.050006   15.444201
    2.200000   14.694777   14.209678   15.297502
    2.300000   14.112878   13.506145   14.947317
    2.400000   13.313757   12.827442   14.379444
    2.500000   12.428947   12.078829   13.659478
    2.600000   11.605320   11.253624   12.904732
    2.700000   10.938435   10.409011   12.202671
    2.800000   10.456358    9.649528   11.561534
    2.900000   10.066242    9.042658   10.948652
    3.000000    9.615511    8.566689   10.334682
    3.100000    9.064438    8.154996    9.714770
    3.200000    8.467914    7.725481    9.109330
    3.300000    7.859475    7.255534    8.542937
    3.400000    7.286288    6.799158    8.034007
    3.500000    6.810265    6.366724    7.589774
    3.600000    6.438824    5.923352    7.186730
    3.700000    6.111370    5.490916    6.756612
    3.800000    5.736726    5.137620    6.249807
    3.900000    5.306877    4.895113    5.722471
    4.000000    4.928757    4.735472    5.284132
    4.100000    4.694323    4.619283    4.961988
    4.200000    4.611375    4.538147    4.702962
    4.300000    4.635715    4.493912    4.489619
    4.400000    4.695774    4.468280    4.354065
    4.500000    4.723740    4.458252    4.308370
    4.600000    4.685359    4.487271    4.323259
    4.700000    4.575691    4.548170    4.344465
    4.800000    4.433560    4.594232    4.331015
    4.900000    4.332040    4.598571    4.273872
    5.000000    4.299606    4.568095    4.171233
    5.100000    4.298979    4.497109    4.036710
    5.200000    4.276333    4.362825    3.907459
    5.300000    4.184974    4.166737    3.797433
    5.400000    4.007898    3.958505    3.672156
    5.500000    3.787525    3.806243    3.509707
    5.600000    3.592159    3.726862    3.347025
    5.700000    3.444039    3.680346    3.219997
    5.800000    3.328040    3.637209    3.124694
    5.900000    3.251390    3.605322    3.058065
    6.000000    3.219623    3.589776    3.036811
    6.100000    3.204402    3.573902    3.071862
    6.200000    3.194229    3.542429    3.140560
    6.300000    3.219962    3.497387    3.199364
    6.400000    3.300161    3.463694    3.233013
    6.500000    3.385776    3.467218    3.254928
    6.600000    3.390281    3.495737    3.266106
    6.700000    3.294956    3.507017    3.257544
    6.800000    3.171643    3.479340    3.226001
    6.900000    3.075584    3.424024    3.161315
    7.000000    2.992282    3.337494    3.050950
    7.100000    2.904620    3.192403    2.913717
    7.200000    2.828182    2.986744    2.788248
    7.300000    2.770864    2.749077    2.673442
    7.400000    2.710942    2.502710    2.534699
    7.500000    2.628176    2.272586    2.367945
    7.600000    2.537945    2.092263    2.207940
    7.700000    2.465495    1.971785    2.084103
    7.800000    2.406629    1.898692    1.996957
    7.900000    2.333562    1.856756    1.930979
    8.000000    2.219521    1.820237    1.872145
    8.100000    2.068541    1.761171    1.810835
    8.200000    1.912082    1.670589    1.738783
    8.300000    1.770762    1.562008    1.651476
    8.400000    1.645756    1.454973    1.549636
    8.500000    1.528658    1.357039    1.436519
    8.600000    1.407213    1.264344    1.320601
    8.700000    1.279218    1.175651    1.213368
    8.800000    1.156216    1.097274    1.120886
    8.900000    1.049349    1.034284    1.042198
    9.000000    0.960445    0.984267    0.972968
    9.100000    0.886173    0.941265    0.911417
    9.200000    0.823980    0.903948    0.858329
    9.300000    0.772172    0.878862    0.813220
    9.400000    0.728626    0.870085    0.775740
    9.500000    0.690979    0.871424    0.745641
    9.600000    0.658627    0.872898    0.719561
    9.700000    0.632889    0.862355    0.694029
    9.800000    0.613405    0.823586    0.668848
    9.900000    0.597414    0.752533    0.644198
   10.000000    0.582869    0.668633    0.618076
   10.100000    0.569276    0.596192    0.589081
   10.200000    0.556382    0.544539    0.560265
   10.300000    0.543652    0.508369    0.536348
   10.500000    0.510510    0.453129    0.502221
   11.000000    0.391818    0.393535    0.412775
   11.500000    0.304697    0.339587    0.311825
   12.000000    0.268845    0.319272    0.282353
   12.500000    0.229570    0.241558    0.232666
   13.000000    0.186082    0.197477    0.191810
   13.500000    0.158366    0.163857    0.171720
   14.000000    0.136694    0.131221    0.146468
   14.500000    0.134391    0.106596    0.133493
   15.000000    0.131030    0.094036    0.117636
   15.500000    0.120966    0.090662    0.107271
   16.000000    0.109459    0.091933    0.091810
   16.500000    0.095742    0.092692    0.087283
   17.000000    0.084774    0.081314    0.079759
   17.500000    0.077817    0.072166    0.072251
   18.000000    0.069456    0.072911    0.070366
   18.500000    0.105172    0.099556    0.097960
```

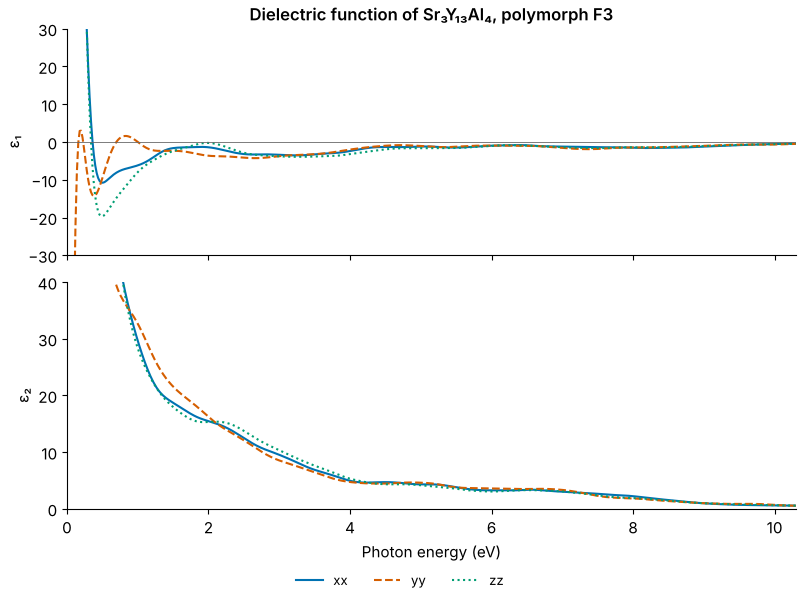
Ordering F3-1 (Cm). The real (top) and imaginary (bottom) diagonal parts of the dielectric tensor from independent transitions in r²SCAN+rVV10, with the free electrons' term. It is drawn from 0.1 eV, with the scales cut.

The table gives the tensor that results, in the axes above, each value as a mean over 0.02 eV. The complex index is n + ik = √ε, the absorption coefficient is α = 4πk/λ, and the reflectance face on is |(√ε − 1)/(√ε + 1)|². In the table n, k and α are those of the mean of the tensor's diagonal, and R is the mean over its three principal polarisations.

| Energy (eV) | ε₁ xx | ε₁ yy | ε₁ zz | ε₂ xx | ε₂ yy | ε₂ zz | n | k | α (1/µm) | R (%) |
| --- | --- | --- | --- | --- | --- | --- | --- | --- | --- | --- |
| 0.2 | 84.84 | 2.99 | 100.02 | 177.09 | 161.57 | 206.81 | 11.290 | 8.053 | 16.32 | 79.5 |
| 0.3 | 20.08 | -9.98 | 18.02 | 144.18 | 115.00 | 168.19 | 8.722 | 8.167 | 24.83 | 78.4 |
| 0.4 | -6.23 | -14.16 | -14.43 | 102.30 | 78.86 | 117.14 | 6.652 | 7.474 | 30.30 | 76.7 |
| 0.5 | -10.80 | -9.60 | -19.69 | 73.38 | 56.47 | 81.61 | 5.403 | 6.523 | 33.06 | 73.9 |
| 0.6 | -9.58 | -3.83 | -17.56 | 56.65 | 44.84 | 60.78 | 4.730 | 5.718 | 34.77 | 70.8 |
| 0.7 | -8.12 | 0.04 | -14.79 | 46.55 | 39.36 | 48.01 | 4.339 | 5.143 | 36.49 | 68.2 |
| 0.8 | -7.26 | 1.53 | -12.40 | 39.60 | 36.65 | 39.24 | 4.057 | 4.744 | 38.47 | 66.3 |
| 0.9 | -6.75 | 1.25 | -10.12 | 34.19 | 34.74 | 32.86 | 3.816 | 4.446 | 40.56 | 64.7 |
| 1.0 | -6.21 | 0.01 | -8.00 | 29.68 | 32.68 | 28.35 | 3.597 | 4.203 | 42.60 | 63.2 |
| 1.1 | -5.43 | -1.33 | -6.34 | 25.89 | 30.12 | 25.15 | 3.394 | 3.986 | 44.44 | 61.6 |
| 1.2 | -4.32 | -2.13 | -5.10 | 22.87 | 27.36 | 22.67 | 3.221 | 3.772 | 45.87 | 59.9 |
| 1.3 | -3.06 | -2.36 | -4.04 | 20.79 | 24.93 | 20.68 | 3.099 | 3.571 | 47.06 | 58.1 |
| 1.4 | -2.10 | -2.34 | -3.13 | 19.55 | 23.03 | 19.14 | 3.017 | 3.410 | 48.38 | 56.5 |
| 1.5 | -1.63 | -2.33 | -2.42 | 18.70 | 21.57 | 17.95 | 2.949 | 3.290 | 50.02 | 55.3 |
| 1.6 | -1.47 | -2.42 | -1.86 | 17.91 | 20.40 | 16.96 | 2.882 | 3.197 | 51.84 | 54.3 |
| 1.7 | -1.41 | -2.65 | -1.34 | 17.12 | 19.39 | 16.13 | 2.814 | 3.118 | 53.72 | 53.5 |
| 1.8 | -1.34 | -3.01 | -0.81 | 16.41 | 18.40 | 15.54 | 2.752 | 3.049 | 55.62 | 52.8 |
| 1.9 | -1.30 | -3.38 | -0.38 | 15.87 | 17.34 | 15.30 | 2.699 | 2.995 | 57.68 | 52.3 |
| 2.0 | -1.41 | -3.64 | -0.25 | 15.47 | 16.23 | 15.31 | 2.646 | 2.961 | 60.03 | 52.0 |
| 2.1 | -1.69 | -3.76 | -0.49 | 15.08 | 15.20 | 15.37 | 2.585 | 2.943 | 62.64 | 52.0 |
| 2.2 | -2.10 | -3.80 | -1.01 | 14.61 | 14.32 | 15.29 | 2.512 | 2.934 | 65.43 | 52.1 |
| 2.3 | -2.55 | -3.87 | -1.66 | 14.00 | 13.57 | 14.99 | 2.423 | 2.927 | 68.23 | 52.3 |
| 2.4 | -2.94 | -4.01 | -2.32 | 13.27 | 12.84 | 14.45 | 2.322 | 2.912 | 70.83 | 52.5 |
| 2.5 | -3.20 | -4.16 | -2.87 | 12.48 | 12.08 | 13.74 | 2.214 | 2.883 | 73.04 | 52.6 |
| 2.6 | -3.31 | -4.26 | -3.24 | 11.70 | 11.28 | 12.95 | 2.110 | 2.839 | 74.80 | 52.5 |
| 2.7 | -3.31 | -4.28 | -3.46 | 11.02 | 10.47 | 12.19 | 2.016 | 2.783 | 76.17 | 52.2 |
| 2.8 | -3.28 | -4.16 | -3.58 | 10.47 | 9.69 | 11.51 | 1.937 | 2.725 | 77.34 | 51.8 |
| 2.9 | -3.31 | -3.96 | -3.69 | 10.00 | 9.04 | 10.91 | 1.868 | 2.672 | 78.55 | 51.4 |
| 3.0 | -3.40 | -3.74 | -3.80 | 9.52 | 8.52 | 10.33 | 1.801 | 2.625 | 79.82 | 51.2 |
| 3.1 | -3.49 | -3.59 | -3.88 | 9.00 | 8.10 | 9.74 | 1.734 | 2.580 | 81.08 | 50.9 |
| 3.2 | -3.55 | -3.50 | -3.92 | 8.46 | 7.70 | 9.16 | 1.665 | 2.535 | 82.22 | 50.8 |
| 3.3 | -3.54 | -3.43 | -3.93 | 7.89 | 7.28 | 8.62 | 1.595 | 2.485 | 83.12 | 50.6 |
| 3.4 | -3.44 | -3.34 | -3.91 | 7.33 | 6.85 | 8.09 | 1.529 | 2.429 | 83.70 | 50.2 |
| 3.5 | -3.28 | -3.23 | -3.86 | 6.87 | 6.42 | 7.60 | 1.469 | 2.370 | 84.06 | 49.8 |
| 3.6 | -3.14 | -3.09 | -3.80 | 6.48 | 5.97 | 7.14 | 1.414 | 2.311 | 84.32 | 49.3 |
| 3.7 | -3.03 | -2.88 | -3.75 | 6.11 | 5.55 | 6.68 | 1.359 | 2.251 | 84.40 | 48.8 |
| 3.8 | -2.91 | -2.61 | -3.67 | 5.71 | 5.19 | 6.19 | 1.304 | 2.182 | 84.06 | 48.1 |
| 3.9 | -2.71 | -2.31 | -3.48 | 5.29 | 4.91 | 5.70 | 1.260 | 2.102 | 83.09 | 46.9 |
| 4.0 | -2.40 | -2.01 | -3.22 | 4.93 | 4.72 | 5.30 | 1.235 | 2.017 | 81.79 | 45.4 |
| 4.1 | -2.05 | -1.75 | -2.95 | 4.71 | 4.59 | 5.00 | 1.228 | 1.939 | 80.58 | 43.6 |
| 4.2 | -1.73 | -1.51 | -2.70 | 4.62 | 4.50 | 4.74 | 1.234 | 1.872 | 79.68 | 41.8 |
| 4.3 | -1.49 | -1.31 | -2.44 | 4.63 | 4.46 | 4.54 | 1.249 | 1.818 | 79.23 | 40.3 |
| 4.4 | -1.36 | -1.14 | -2.19 | 4.67 | 4.44 | 4.40 | 1.266 | 1.779 | 79.34 | 39.1 |
| 4.5 | -1.32 | -1.00 | -1.96 | 4.70 | 4.44 | 4.32 | 1.281 | 1.751 | 79.88 | 38.2 |
| 4.6 | -1.34 | -0.89 | -1.78 | 4.67 | 4.49 | 4.31 | 1.294 | 1.734 | 80.86 | 37.5 |
| 4.7 | -1.36 | -0.84 | -1.69 | 4.58 | 4.56 | 4.32 | 1.299 | 1.727 | 82.28 | 37.3 |
| 4.8 | -1.35 | -0.88 | -1.67 | 4.45 | 4.62 | 4.31 | 1.294 | 1.724 | 83.86 | 37.3 |
| 4.9 | -1.28 | -0.96 | -1.68 | 4.35 | 4.63 | 4.25 | 1.283 | 1.718 | 85.34 | 37.3 |
| 5.0 | -1.22 | -1.05 | -1.68 | 4.30 | 4.60 | 4.15 | 1.270 | 1.712 | 86.76 | 37.3 |
| 5.1 | -1.21 | -1.17 | -1.67 | 4.30 | 4.53 | 4.02 | 1.253 | 1.709 | 88.33 | 37.4 |
| 5.2 | -1.27 | -1.29 | -1.65 | 4.28 | 4.40 | 3.91 | 1.229 | 1.707 | 89.97 | 37.7 |
| 5.3 | -1.39 | -1.37 | -1.63 | 4.19 | 4.18 | 3.80 | 1.194 | 1.699 | 91.27 | 38.0 |
| 5.4 | -1.47 | -1.34 | -1.62 | 4.01 | 3.94 | 3.67 | 1.155 | 1.677 | 91.81 | 38.1 |
| 5.5 | -1.49 | -1.24 | -1.59 | 3.79 | 3.77 | 3.52 | 1.124 | 1.643 | 91.62 | 37.7 |
| 5.6 | -1.43 | -1.12 | -1.52 | 3.59 | 3.68 | 3.36 | 1.104 | 1.604 | 91.07 | 37.0 |
| 5.7 | -1.33 | -1.03 | -1.41 | 3.43 | 3.65 | 3.23 | 1.096 | 1.567 | 90.55 | 36.1 |
| 5.8 | -1.20 | -0.98 | -1.29 | 3.32 | 3.63 | 3.13 | 1.094 | 1.535 | 90.24 | 35.2 |
| 5.9 | -1.08 | -0.95 | -1.17 | 3.26 | 3.61 | 3.07 | 1.098 | 1.508 | 90.19 | 34.3 |
| 6.0 | -0.99 | -0.95 | -1.04 | 3.25 | 3.60 | 3.04 | 1.107 | 1.489 | 90.54 | 33.5 |
| 6.1 | -0.94 | -0.95 | -0.92 | 3.24 | 3.58 | 3.07 | 1.115 | 1.477 | 91.35 | 33.0 |
| 6.2 | -0.90 | -0.97 | -0.86 | 3.23 | 3.55 | 3.14 | 1.122 | 1.472 | 92.52 | 32.7 |
| 6.3 | -0.85 | -0.99 | -0.86 | 3.23 | 3.51 | 3.21 | 1.127 | 1.472 | 93.99 | 32.6 |
| 6.4 | -0.83 | -0.99 | -0.90 | 3.29 | 3.48 | 3.26 | 1.131 | 1.478 | 95.88 | 32.7 |
| 6.5 | -0.88 | -1.01 | -0.97 | 3.35 | 3.48 | 3.29 | 1.130 | 1.492 | 98.32 | 33.2 |
| 6.6 | -1.00 | -1.05 | -1.05 | 3.35 | 3.50 | 3.28 | 1.117 | 1.511 | 101.10 | 34.0 |
| 6.7 | -1.11 | -1.15 | -1.14 | 3.27 | 3.51 | 3.24 | 1.095 | 1.527 | 103.68 | 34.8 |
| 6.8 | -1.17 | -1.28 | -1.22 | 3.17 | 3.49 | 3.19 | 1.068 | 1.537 | 105.91 | 35.6 |
| 6.9 | -1.19 | -1.42 | -1.30 | 3.08 | 3.43 | 3.14 | 1.040 | 1.545 | 108.03 | 36.5 |
| 7.0 | -1.22 | -1.57 | -1.40 | 3.00 | 3.32 | 3.05 | 1.007 | 1.552 | 110.13 | 37.4 |
| 7.1 | -1.25 | -1.71 | -1.48 | 2.93 | 3.17 | 2.93 | 0.969 | 1.555 | 111.88 | 38.4 |
| 7.2 | -1.27 | -1.82 | -1.54 | 2.86 | 2.98 | 2.81 | 0.929 | 1.551 | 113.18 | 39.3 |
| 7.3 | -1.30 | -1.89 | -1.59 | 2.79 | 2.75 | 2.68 | 0.888 | 1.543 | 114.14 | 40.3 |
| 7.4 | -1.34 | -1.90 | -1.62 | 2.72 | 2.50 | 2.53 | 0.845 | 1.529 | 114.64 | 41.2 |
| 7.5 | -1.38 | -1.85 | -1.63 | 2.63 | 2.27 | 2.36 | 0.804 | 1.505 | 114.43 | 41.9 |
| 7.6 | -1.40 | -1.74 | -1.60 | 2.53 | 2.09 | 2.21 | 0.772 | 1.474 | 113.57 | 42.1 |
| 7.7 | -1.41 | -1.61 | -1.53 | 2.45 | 1.98 | 2.08 | 0.752 | 1.443 | 112.64 | 41.9 |
| 7.8 | -1.43 | -1.52 | -1.47 | 2.39 | 1.92 | 2.00 | 0.740 | 1.421 | 112.31 | 41.6 |
| 7.9 | -1.48 | -1.47 | -1.42 | 2.32 | 1.88 | 1.95 | 0.727 | 1.409 | 112.83 | 41.6 |
| 8.0 | -1.55 | -1.46 | -1.41 | 2.22 | 1.83 | 1.90 | 0.706 | 1.403 | 113.79 | 42.2 |
| 8.1 | -1.59 | -1.46 | -1.42 | 2.07 | 1.75 | 1.83 | 0.676 | 1.395 | 114.54 | 43.2 |
| 8.2 | -1.60 | -1.45 | -1.43 | 1.92 | 1.65 | 1.74 | 0.642 | 1.380 | 114.70 | 44.2 |
| 8.3 | -1.59 | -1.42 | -1.43 | 1.78 | 1.54 | 1.64 | 0.609 | 1.359 | 114.34 | 45.1 |
| 8.4 | -1.56 | -1.37 | -1.42 | 1.65 | 1.44 | 1.54 | 0.578 | 1.335 | 113.68 | 45.9 |
| 8.5 | -1.53 | -1.32 | -1.39 | 1.54 | 1.35 | 1.43 | 0.549 | 1.310 | 112.89 | 46.6 |
| 8.6 | -1.51 | -1.27 | -1.36 | 1.42 | 1.27 | 1.32 | 0.520 | 1.284 | 111.91 | 47.4 |
| 8.7 | -1.47 | -1.22 | -1.31 | 1.28 | 1.19 | 1.21 | 0.490 | 1.253 | 110.52 | 48.2 |
| 8.8 | -1.40 | -1.16 | -1.24 | 1.15 | 1.11 | 1.12 | 0.463 | 1.217 | 108.59 | 48.8 |
| 8.9 | -1.32 | -1.09 | -1.17 | 1.04 | 1.04 | 1.04 | 0.442 | 1.178 | 106.29 | 49.0 |
| 9.0 | -1.23 | -1.02 | -1.10 | 0.96 | 0.98 | 0.97 | 0.426 | 1.139 | 103.94 | 48.8 |
| 9.1 | -1.15 | -0.95 | -1.03 | 0.89 | 0.93 | 0.92 | 0.414 | 1.102 | 101.68 | 48.5 |
| 9.2 | -1.07 | -0.88 | -0.97 | 0.82 | 0.89 | 0.87 | 0.404 | 1.066 | 99.41 | 48.0 |
| 9.3 | -0.99 | -0.81 | -0.91 | 0.77 | 0.86 | 0.82 | 0.397 | 1.030 | 97.11 | 47.3 |
| 9.4 | -0.91 | -0.75 | -0.85 | 0.72 | 0.85 | 0.78 | 0.394 | 0.996 | 94.85 | 46.4 |
| 9.5 | -0.84 | -0.70 | -0.79 | 0.69 | 0.85 | 0.74 | 0.395 | 0.965 | 92.88 | 45.3 |
| 9.6 | -0.77 | -0.67 | -0.73 | 0.66 | 0.86 | 0.71 | 0.397 | 0.939 | 91.41 | 44.3 |
| 9.7 | -0.71 | -0.68 | -0.68 | 0.64 | 0.86 | 0.69 | 0.396 | 0.919 | 90.39 | 43.7 |
| 9.8 | -0.65 | -0.70 | -0.64 | 0.62 | 0.82 | 0.67 | 0.390 | 0.901 | 89.52 | 43.4 |
| 9.9 | -0.60 | -0.70 | -0.60 | 0.60 | 0.76 | 0.64 | 0.379 | 0.880 | 88.33 | 43.5 |
| 10.0 | -0.55 | -0.68 | -0.56 | 0.59 | 0.68 | 0.62 | 0.367 | 0.855 | 86.62 | 43.5 |
| 10.1 | -0.51 | -0.63 | -0.53 | 0.57 | 0.61 | 0.59 | 0.358 | 0.825 | 84.48 | 43.3 |
| 10.2 | -0.47 | -0.57 | -0.49 | 0.56 | 0.56 | 0.56 | 0.352 | 0.795 | 82.17 | 42.7 |
| 10.5 | -0.38 | -0.41 | -0.37 | 0.51 | 0.46 | 0.50 | 0.345 | 0.712 | 75.74 | 40.5 |
| 11.0 | -0.22 | -0.19 | -0.21 | 0.39 | 0.39 | 0.41 | 0.347 | 0.573 | 63.90 | 35.3 |
| 11.5 | -0.06 | -0.03 | -0.05 | 0.30 | 0.34 | 0.31 | 0.373 | 0.429 | 50.01 | 28.0 |
| 12.0 | 0.10 | 0.07 | 0.09 | 0.27 | 0.31 | 0.28 | 0.440 | 0.328 | 39.84 | 19.3 |
| 12.5 | 0.20 | 0.17 | 0.20 | 0.23 | 0.24 | 0.23 | 0.496 | 0.238 | 30.11 | 13.6 |
| 13.0 | 0.31 | 0.29 | 0.31 | 0.19 | 0.20 | 0.19 | 0.574 | 0.167 | 22.05 | 8.4 |
| 13.5 | 0.42 | 0.39 | 0.41 | 0.16 | 0.16 | 0.17 | 0.649 | 0.126 | 17.19 | 5.1 |
| 14.0 | 0.52 | 0.48 | 0.49 | 0.14 | 0.13 | 0.15 | 0.712 | 0.097 | 13.79 | 3.2 |
| 14.5 | 0.60 | 0.58 | 0.58 | 0.14 | 0.11 | 0.13 | 0.769 | 0.082 | 11.99 | 1.9 |
| 15.0 | 0.67 | 0.66 | 0.65 | 0.13 | 0.10 | 0.12 | 0.815 | 0.071 | 10.78 | 1.2 |
| 15.5 | 0.73 | 0.73 | 0.72 | 0.12 | 0.09 | 0.11 | 0.857 | 0.062 | 9.71 | 0.7 |
| 16.0 | 0.79 | 0.81 | 0.79 | 0.11 | 0.09 | 0.09 | 0.895 | 0.054 | 8.77 | 0.4 |
| 16.5 | 0.86 | 0.87 | 0.86 | 0.10 | 0.09 | 0.09 | 0.931 | 0.049 | 8.27 | 0.2 |
| 17.0 | 0.93 | 0.93 | 0.93 | 0.09 | 0.08 | 0.08 | 0.964 | 0.043 | 7.35 | 0.1 |
| 17.5 | 1.00 | 1.01 | 1.00 | 0.08 | 0.07 | 0.07 | 1.002 | 0.037 | 6.59 | 0.0 |
| 18.0 | 1.09 | 1.09 | 1.09 | 0.07 | 0.07 | 0.07 | 1.044 | 0.033 | 6.10 | 0.1 |
| 18.5 | 1.23 | 1.21 | 1.21 | 0.11 | 0.10 | 0.10 | 1.104 | 0.046 | 8.65 | 0.3 |

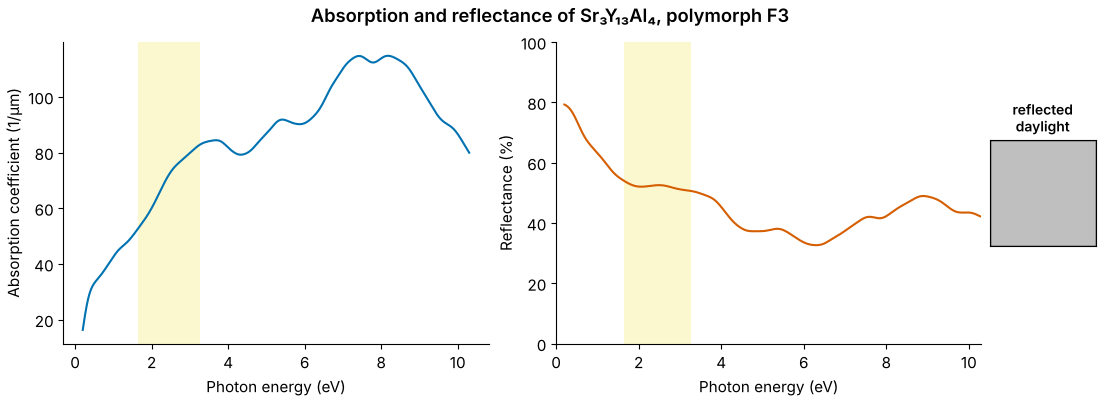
Ordering F3-1 (Cm). The absorption coefficient of the mean permittivity (left), and the reflectance face on as a mean over polarisations, smoothed by 0.05 eV (middle). Yellow marks the visible range. The square is the colour of reflected daylight.

Reflected daylight has the CIELAB coordinates L* 77, a* 0, b* 0, which is light grey.

#### Energy loss and films

A fast electron loses energy in proportion to −Im(1/ε), which peaks at a plasmon, where ε₁ passes through zero. A peak at which ε₁ stays far from zero comes from transitions between bands, and the main plasmon can lie above the range shown. Local fields, which are left out, move such peaks.

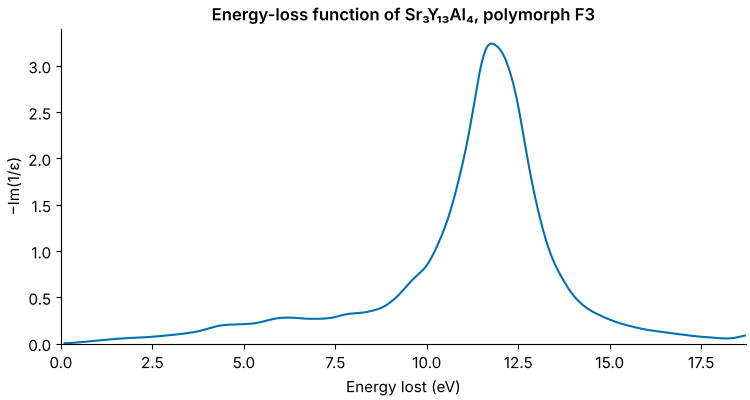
Ordering F3-1 (Cm). The loss function of the mean permittivity, as fast electrons would see it at small angles, smoothed by 0.1 eV.

| Peak (eV) | −Im(1/ε) | ε₁ there | ε₂ there |
| --- | --- | --- | --- |
| 11.78 | 3.24 | 0.04 | 0.30 |

A free-standing film of thickness d passes the share |(1 − r²) e^(iδ) / (1 − r² e^(2iδ))|² of the light, with r = (√ε − 1)/(√ε + 1) and δ = 2π √ε d/λ. The table gives it in %, for the mean permittivity.

| Wavelength (nm) | 5 nm | 20 nm | 50 nm |
| --- | --- | --- | --- |
| 193 | 60.4 | 16.2 | 1.0 |
| 248 | 60.4 | 17.4 | 1.5 |
| 355 | 56.7 | 14.9 | 1.3 |
| 405 | 53.3 | 13.6 | 1.3 |
| 486 | 50.3 | 12.7 | 1.5 |
| 589 | 50.4 | 13.6 | 2.2 |
| 656 | 51.7 | 14.6 | 2.7 |
| 1064 | 52.9 | 15.5 | 3.5 |
| 1550 | 51.6 | 14.8 | 3.5 |
| 2500 | 47.4 | 12.4 | 2.9 |

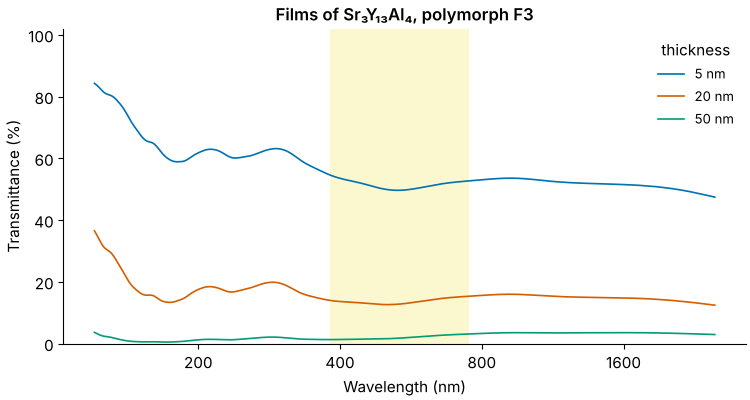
Ordering F3-1 (Cm). The transmittance of free-standing films of fine grains. Yellow marks the visible range.

#### Error bars

Each value was found again on each mesh alone. Its error bar is their standard deviation. The meshes are close to each other, and all have the same count along a₃, so that covers only part of the sampling's error, and not the smearing, the functional or the assumed damping. Every mesh has the carriers' plasma energies, whose own error is left out.

|  | Value | 9×5×2 | 10×6×2 | 11×6×2 | ± |
| --- | --- | --- | --- | --- | --- |
| Plasma edge along y, where ε₁ first rises through zero (eV) | 0.16 | 0.16 | 0.18 | 0.15 | 0.01 |
| Reflectance at 193 nm (%) | 32.8 | 32.7 | 33.0 | 32.7 | 0.2 |
| Reflectance at 450 nm (%) | 52.0 | 52.2 | 51.9 | 51.9 | 0.2 |
| Reflectance at 589 nm (%) | 52.0 | 51.9 | 52.2 | 52.1 | 0.2 |
| Reflectance at 1550 nm (%) | 66.3 | 66.1 | 66.3 | 66.5 | 0.2 |

### Ordering F3-3 (Cm)

#### Set-up

The cell has 60 atoms, and these vectors in Å, which fix the axes x, y and z and all fractional coordinates: a₁ = (6.3394, -5.6354, 0.0000); a₂ = (6.3394, 5.6354, 0.0000); a₃ = (-2.3513, 0.0000, 26.6934). The ground state is that of r²SCAN+rVV10 in VASP, at 600 eV on a 4×4×2 mesh, with 555 valence electrons.

```
       N       E                     dE             d eps       ncg     rms          rms(c)
DAV:   1    -0.133410986820E+04   -0.13341E+04   -0.53026E+02 13725   0.447E+01    0.142E+02
DAV:   2    -0.615861921680E+04   -0.48245E+04   -0.64853E+04 15420   0.107E+02    0.337E+02
DAV:   3    -0.824000679497E+03    0.53346E+04   -0.22620E+04 16050   0.131E+02    0.135E+02
DAV:   4    -0.993684161406E+03   -0.16968E+03   -0.36648E+03 13350   0.645E+01    0.701E+01
DAV:   5    -0.107132096977E+04   -0.77637E+02   -0.96013E+02 14340   0.238E+01    0.938E+01
DAV:   6    -0.104972486760E+04    0.21596E+02   -0.29200E+02 13935   0.130E+01    0.470E+01
DAV:   7    -0.105019354089E+04   -0.46867E+00   -0.48175E+01 13515   0.635E+00    0.473E+01
DAV:   8    -0.105124397743E+04   -0.10504E+01   -0.57955E+00 13530   0.290E+00    0.523E+01
DAV:   9    -0.105111387786E+04    0.13010E+00   -0.55913E-01 13470   0.840E-01    0.523E+01
DAV:  10    -0.105107534123E+04    0.38537E-01   -0.23850E-02 15330   0.178E-01    0.522E+01
DAV:  11    -0.105449094316E+04   -0.34156E+01   -0.31872E+00 13080   0.156E+00    0.598E+01
DAV:  12    -0.105644914906E+04   -0.19582E+01   -0.17206E+00 13275   0.203E+00    0.625E+01
DAV:  13    -0.105374156992E+04    0.27076E+01   -0.48972E+00 12855   0.271E+00    0.546E+01
DAV:  14    -0.105188025417E+04    0.18613E+01   -0.16669E+01 13080   0.525E+00    0.514E+01
DAV:  15    -0.105173081767E+04    0.14944E+00   -0.27533E+00 12540   0.242E+00    0.534E+01
DAV:  16    -0.105175822912E+04   -0.27411E-01   -0.25444E-01 13320   0.633E-01    0.532E+01
DAV:  17    -0.105086182177E+04    0.89641E+00   -0.13969E+00 12390   0.111E+00    0.508E+01
DAV:  18    -0.105042225596E+04    0.43957E+00   -0.94987E-01 12705   0.101E+00    0.501E+01
DAV:  19    -0.105019646134E+04    0.22579E+00   -0.57943E-01 12600   0.821E-01    0.494E+01
DAV:  20    -0.104998689621E+04    0.20957E+00   -0.14753E+00 12885   0.169E+00    0.509E+01
DAV:  21    -0.104991301514E+04    0.73881E-01   -0.38830E-01 12975   0.805E-01    0.513E+01
DAV:  22    -0.104983288679E+04    0.80128E-01   -0.11667E-01 12840   0.460E-01    0.503E+01
DAV:  23    -0.104975026277E+04    0.82624E-01   -0.42127E-02 13170   0.288E-01    0.497E+01
DAV:  24    -0.104927561192E+04    0.47465E+00   -0.27628E-01 12165   0.555E-01    0.481E+01
DAV:  25    -0.104910691052E+04    0.16870E+00   -0.10038E-01 12840   0.411E-01    0.471E+01
DAV:  26    -0.104908178809E+04    0.25122E-01   -0.14013E-02 12945   0.143E-01    0.468E+01
DAV:  27    -0.104905187240E+04    0.29916E-01   -0.26332E-03 12540   0.807E-02    0.467E+01
DAV:  28    -0.104848066732E+04    0.57121E+00   -0.87780E-01 12495   0.104E+00    0.435E+01
DAV:  29    -0.104845655538E+04    0.24112E-01   -0.27638E-01 13470   0.600E-01    0.430E+01
DAV:  30    -0.104851952146E+04   -0.62966E-01   -0.32958E-02 11805   0.230E-01    0.436E+01
DAV:  31    -0.104854215764E+04   -0.22636E-01   -0.58498E-02 12360   0.262E-01    0.435E+01
DAV:  32    -0.104859448687E+04   -0.52329E-01   -0.10391E-02 13605   0.133E-01    0.436E+01
DAV:  33    -0.104864136364E+04   -0.46877E-01   -0.16637E-02 12225   0.143E-01    0.438E+01
DAV:  34    -0.104874379375E+04   -0.10243E+00   -0.99581E-03 12120   0.139E-01    0.445E+01
DAV:  35    -0.104878723304E+04   -0.43439E-01   -0.27834E-03 13455   0.803E-02    0.451E+01
DAV:  36    -0.104884235269E+04   -0.55120E-01   -0.22344E-03 11820   0.749E-02    0.458E+01
DAV:  37    -0.104888259766E+04   -0.40245E-01   -0.13937E-03 13260   0.552E-02    0.463E+01
DAV:  38    -0.104887533193E+04    0.72657E-02   -0.18130E-04 11925   0.198E-02    0.462E+01
DAV:  39    -0.104877286305E+04    0.10247E+00   -0.55601E-03 11280   0.132E-01    0.451E+01
DAV:  40    -0.104835409674E+04    0.41877E+00   -0.99931E-02 11370   0.539E-01    0.398E+01
DAV:  41    -0.104833256604E+04    0.21531E-01   -0.12923E-02 13470   0.148E-01    0.395E+01
DAV:  42    -0.104820069074E+04    0.13188E+00   -0.16108E-02 11010   0.196E-01    0.382E+01
DAV:  43    -0.104774054923E+04    0.46014E+00   -0.16890E-01 11820   0.655E-01    0.323E+01
DAV:  44    -0.104716843226E+04    0.57212E+00   -0.44288E-01 12060   0.111E+00    0.240E+01
DAV:  45    -0.104689962350E+04    0.26881E+00   -0.21497E-01 13230   0.805E-01    0.177E+01
DAV:  46    -0.104676519385E+04    0.13443E+00   -0.78101E-02 12855   0.465E-01    0.146E+01
DAV:  47    -0.104660742932E+04    0.15776E+00   -0.14305E-01 12330   0.722E-01    0.919E+00
DAV:  48    -0.104653810750E+04    0.69322E-01   -0.10614E-01 13155   0.587E-01    0.579E+00
DAV:  49    -0.104650893486E+04    0.29173E-01   -0.34854E-02 12330   0.387E-01    0.360E+00
DAV:  50    -0.104650068007E+04    0.82548E-02   -0.12336E-02 13740   0.199E-01    0.265E+00
DAV:  51    -0.104649150698E+04    0.91731E-02   -0.14419E-02 11565   0.275E-01    0.154E+00
DAV:  52    -0.104648936941E+04    0.21376E-02   -0.73460E-03 13170   0.163E-01    0.987E-01
DAV:  53    -0.104648933262E+04    0.36792E-04   -0.11534E-03 13485   0.554E-02    0.837E-01
DAV:  54    -0.104648922678E+04    0.10584E-03   -0.16957E-04 12525   0.267E-02    0.738E-01
DAV:  55    -0.104648897479E+04    0.25199E-03   -0.78587E-04 12225   0.680E-02    0.472E-01
DAV:  56    -0.104648889519E+04    0.79595E-04   -0.57972E-04 12720   0.477E-02    0.323E-01
DAV:  57    -0.104648889149E+04    0.36994E-05   -0.90865E-05 10350   0.177E-02
   1 F= -.10464889E+04 E0= -.10463213E+04  d E =-.335254E+00
```

Its density was then held while many empty bands were found on other meshes. ε₂ is the sum of the squared dipoles of all the vertical transitions at each energy, broadened by Gaussians of 0.2 eV, and ε₁ follows from it by the Kramers–Kronig relation. This treats electrons and holes as independent, so it has no excitons, no local fields and no transitions that need a phonon. These are the optical run's main settings.

```
ENCUT = 600
NBANDS = 794
ISMEAR = 0
SIGMA = 0.2
METAGGA = R2SCAN
LUSE_VDW = True
BPARAM = 11.95
CPARAM = 0.0093
ICHARG = 11
LOPTICS = True
OMEGAMAX = 120
NEDOS = 12001
CSHIFT = 0.01
```

#### Convergence

Bands cross the Fermi level, so there is no gap, and the free electrons screen light with a plasma energy ωp, which their velocities at the Fermi level set. The run has no spin. Magnetic order or a larger cell, which it doesn't allow, could open a gap. A run is complete up to its top band's lowest level, measured from the Fermi level, and VASP rounds the number of bands up to suit its processors.

On the 2×2×2 mesh VASP gives this tensor of ωp², in eV²:

```
 plasma frequency squared (from intraband transitions)
       0.000       0.000       0.000
       0.000       0.000       0.000
       0.000       0.000       0.000
```

On the 3×3×2 mesh VASP gives this tensor of ωp², in eV²:

```
 plasma frequency squared (from intraband transitions)
       0.433       0.000      -0.057
       0.000       1.169       0.000
      -0.057       0.000       0.591
```

On the 4×4×2 mesh VASP gives this tensor of ωp², in eV²:

```
 plasma frequency squared (from intraband transitions)
       0.438       0.000       0.025
       0.000       0.810       0.000
       0.025       0.000       0.464
```

| Mesh | Distinct points | Bands | Complete to (eV) | ωp² along x (eV²) | Along y | Along z |
| --- | --- | --- | --- | --- | --- | --- |
| 2×2×2 | 6 | 810 | 17.56 | 0.00 | 0.00 | 0.00 |
| 3×3×2 | 8 | 810 | 17.51 | 0.43 | 1.17 | 0.59 |
| 4×4×2 | 14 | 810 | 17.51 | 0.44 | 0.81 | 0.46 |

A metal's sums are rough, so the meshes are averaged. Symmetry cancels the velocity at every point of the 2×2×2 mesh, so its ωp² is left out of the mean, and it takes the others'. The free electrons add −ωp² / (ω (ω + iγ)) to the tensor, with an assumed damping γ of 0.1 eV. VASP's mean ωp² is 0.651 eV², whose root is 0.81 eV.

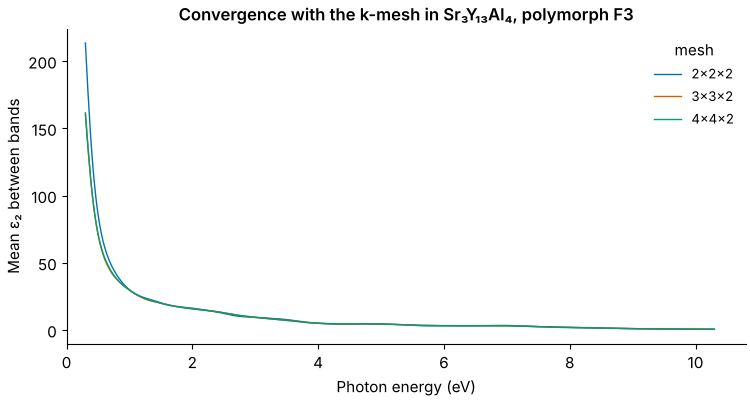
Ordering F3-3 (Cm). The mean ε₂ of transitions between bands on each k-mesh, as calculated, with no shift and no further smoothing.

#### The spectrum

 These are rows of VASP's imaginary part, every 0.1 eV and then every 0.5, on the 4×4×2 mesh, which has only the transitions between bands.

```
  frequency dependent IMAGINARY DIELECTRIC FUNCTION (independent particle, no local field effects) density-density
     E(ev)      X         Y         Z
    0.100000  148.951323  185.425163  170.451942
    0.200000  191.814542  221.528568  218.256125
    0.300000  153.206851  156.511724  172.433452
    0.400000  104.760112   93.534718  116.061026
    0.500000   73.861164   60.996137   80.301677
    0.600000   56.545872   46.619119   60.158331
    0.700000   46.073583   39.624096   47.632930
    0.800000   39.158263   35.642402   38.943275
    0.900000   34.098466   32.962741   32.663334
    1.000000   29.856789   30.893842   28.128072
    1.100000   26.208141   29.038595   24.865367
    1.200000   23.390835   27.196803   22.553779
    1.300000   21.427856   25.404278   20.952987
    1.400000   20.024769   23.654688   19.747891
    1.500000   18.892720   21.972931   18.673626
    1.600000   17.885735   20.550051   17.680497
    1.700000   16.979393   19.489508   16.825343
    1.800000   16.240718   18.589462   16.137625
    1.900000   15.725798   17.577535   15.632784
    2.000000   15.370607   16.427302   15.323252
    2.100000   15.007718   15.298050   15.160901
    2.200000   14.527100   14.324643   15.040381
    2.300000   13.941300   13.509477   14.856163
    2.400000   13.280208   12.748831   14.485480
    2.500000   12.532931   11.956683   13.837659
    2.600000   11.739957   11.161083   12.994761
    2.700000   11.016028   10.450582   12.162400
    2.800000   10.413103    9.835280   11.453108
    2.900000    9.894886    9.256746   10.824369
    3.000000    9.413038    8.724482   10.222515
    3.100000    8.922036    8.288749    9.660005
    3.200000    8.404182    7.910879    9.145810
    3.300000    7.903383    7.514725    8.654261
    3.400000    7.460499    7.072179    8.150684
    3.500000    7.030738    6.568942    7.621793
    3.600000    6.550855    6.017754    7.100573
    3.700000    6.050006    5.499328    6.593460
    3.800000    5.604498    5.109855    6.074702
    3.900000    5.253040    4.885960    5.607484
    4.000000    4.996166    4.783047    5.271038
    4.100000    4.807941    4.706372    5.029004
    4.200000    4.661719    4.604255    4.817885
    4.300000    4.565781    4.520914    4.632230
    4.400000    4.534127    4.506580    4.477587
    4.500000    4.555832    4.553671    4.354602
    4.600000    4.597307    4.635453    4.282541
    4.700000    4.603000    4.718196    4.267493
    4.800000    4.543300    4.755660    4.264611
    4.900000    4.457108    4.714123    4.216399
    5.000000    4.393708    4.594771    4.105098
    5.100000    4.349225    4.420468    3.958755
    5.200000    4.276279    4.214622    3.819759
    5.300000    4.130974    4.008761    3.699194
    5.400000    3.922258    3.844566    3.574321
    5.500000    3.702655    3.742969    3.431111
    5.600000    3.520534    3.688113    3.288131
    5.700000    3.393091    3.652171    3.175160
    5.800000    3.302706    3.608732    3.101758
    5.900000    3.226924    3.538650    3.060102
    6.000000    3.174602    3.454438    3.045622
    6.100000    3.159806    3.384819    3.055245
    6.200000    3.168092    3.336903    3.075990
    6.300000    3.184477    3.307212    3.091611
    6.400000    3.208858    3.302777    3.101662
    6.500000    3.233890    3.326816    3.121281
    6.600000    3.238374    3.369239    3.151546
    6.700000    3.214357    3.415672    3.168424
    6.800000    3.178291    3.438234    3.151112
    6.900000    3.127588    3.401448    3.097685
    7.000000    3.040324    3.297941    3.006216
    7.100000    2.933243    3.154923    2.882173
    7.200000    2.847091    2.996475    2.753289
    7.300000    2.785806    2.812156    2.633069
    7.400000    2.727258    2.589852    2.504612
    7.500000    2.657055    2.360912    2.359118
    7.600000    2.568968    2.172263    2.215902
    7.700000    2.466441    2.043612    2.099886
    7.800000    2.363118    1.965501    2.019396
    7.900000    2.266741    1.906686    1.961003
    8.000000    2.165715    1.838258    1.901795
    8.100000    2.045553    1.754951    1.831705
    8.200000    1.912225    1.661848    1.749634
    8.300000    1.781078    1.564620    1.650691
    8.400000    1.653529    1.470396    1.534457
    8.500000    1.519827    1.382107    1.410873
    8.600000    1.382692    1.296444    1.294740
    8.700000    1.257618    1.208198    1.196175
    8.800000    1.150798    1.120009    1.115478
    8.900000    1.056617    1.043270    1.046972
    9.000000    0.968795    0.984242    0.983934
    9.100000    0.887853    0.935439    0.924108
    9.200000    0.818260    0.886568    0.871504
    9.300000    0.758584    0.843022    0.828838
    9.400000    0.704041    0.820010    0.792127
    9.500000    0.657224    0.822688    0.755789
    9.600000    0.624512    0.843223    0.720255
    9.700000    0.605313    0.859840    0.690693
    9.800000    0.592811    0.839388    0.668666
    9.900000    0.581182    0.770394    0.648891
   10.000000    0.569119    0.680745    0.624595
   10.100000    0.556514    0.603695    0.593741
   10.200000    0.542772    0.548552    0.560683
   10.300000    0.529807    0.508015    0.532635
   10.500000    0.506803    0.444710    0.498560
   11.000000    0.393064    0.392319    0.410790
   11.500000    0.303395    0.354820    0.316602
   12.000000    0.262087    0.313536    0.274053
   12.500000    0.233074    0.247081    0.232426
   13.000000    0.189300    0.203917    0.190947
   13.500000    0.158962    0.160890    0.170398
   14.000000    0.137137    0.130913    0.144560
   14.500000    0.138063    0.113760    0.132338
   15.000000    0.131527    0.097699    0.118626
   15.500000    0.122440    0.091060    0.106827
   16.000000    0.107577    0.085287    0.095667
   16.500000    0.096635    0.091608    0.084703
   17.000000    0.084463    0.083086    0.079673
   17.500000    0.072895    0.071714    0.069645
```

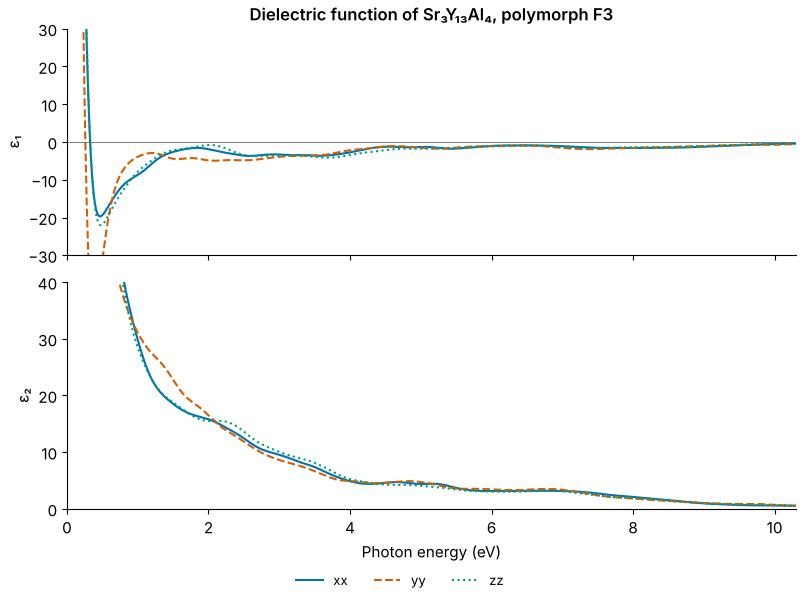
Ordering F3-3 (Cm). The real (top) and imaginary (bottom) diagonal parts of the dielectric tensor from independent transitions in r²SCAN+rVV10, with the free electrons' term. It is drawn from 0.1 eV, with the scales cut.

The table gives the tensor that results, in the axes above, each value as a mean over 0.02 eV. The complex index is n + ik = √ε, the absorption coefficient is α = 4πk/λ, and the reflectance face on is |(√ε − 1)/(√ε + 1)|². In the table n, k and α are those of the mean of the tensor's diagonal, and R is the mean over its three principal polarisations.

| Energy (eV) | ε₁ xx | ε₁ yy | ε₁ zz | ε₂ xx | ε₂ yy | ε₂ zz | n | k | α (1/µm) | R (%) |
| --- | --- | --- | --- | --- | --- | --- | --- | --- | --- | --- |
| 0.2 | 105.45 | 78.16 | 107.19 | 221.66 | 285.64 | 222.45 | 13.394 | 9.081 | 18.41 | 81.4 |
| 0.3 | 13.06 | -29.02 | 14.55 | 172.73 | 193.52 | 176.06 | 9.495 | 9.519 | 28.95 | 81.1 |
| 0.4 | -16.80 | -45.19 | -17.86 | 115.98 | 110.27 | 119.57 | 6.771 | 8.513 | 34.51 | 79.7 |
| 0.5 | -19.39 | -31.51 | -21.89 | 80.47 | 68.07 | 82.33 | 5.312 | 7.244 | 36.71 | 77.1 |
| 0.6 | -16.57 | -18.64 | -18.95 | 60.56 | 50.23 | 60.80 | 4.578 | 6.246 | 37.98 | 73.9 |
| 0.7 | -13.63 | -11.14 | -15.51 | 48.41 | 42.02 | 47.75 | 4.156 | 5.541 | 39.31 | 70.9 |
| 0.8 | -11.34 | -7.23 | -12.61 | 40.43 | 37.23 | 39.01 | 3.864 | 5.032 | 40.80 | 68.4 |
| 0.9 | -9.87 | -5.14 | -10.05 | 34.65 | 33.76 | 32.83 | 3.634 | 4.643 | 42.36 | 66.2 |
| 1.0 | -8.75 | -3.92 | -7.90 | 29.85 | 31.08 | 28.50 | 3.445 | 4.327 | 43.85 | 64.3 |
| 1.1 | -7.38 | -3.21 | -6.26 | 25.81 | 28.98 | 25.31 | 3.291 | 4.056 | 45.22 | 62.4 |
| 1.2 | -5.75 | -2.91 | -4.89 | 22.81 | 27.41 | 22.80 | 3.181 | 3.826 | 46.53 | 60.5 |
| 1.3 | -4.30 | -3.18 | -3.66 | 20.86 | 26.14 | 20.95 | 3.102 | 3.651 | 48.11 | 58.9 |
| 1.4 | -3.30 | -3.88 | -2.72 | 19.55 | 24.65 | 19.70 | 3.021 | 3.525 | 50.02 | 57.6 |
| 1.5 | -2.64 | -4.45 | -2.19 | 18.50 | 22.76 | 18.76 | 2.928 | 3.416 | 51.93 | 56.6 |
| 1.6 | -2.15 | -4.50 | -1.92 | 17.63 | 20.91 | 17.87 | 2.842 | 3.307 | 53.64 | 55.6 |
| 1.7 | -1.79 | -4.31 | -1.69 | 16.96 | 19.54 | 16.98 | 2.776 | 3.210 | 55.31 | 54.7 |
| 1.8 | -1.59 | -4.30 | -1.39 | 16.50 | 18.57 | 16.20 | 2.724 | 3.138 | 57.24 | 54.0 |
| 1.9 | -1.63 | -4.58 | -1.04 | 16.16 | 17.62 | 15.68 | 2.669 | 3.089 | 59.48 | 53.5 |
| 2.0 | -1.91 | -4.88 | -0.82 | 15.79 | 16.48 | 15.47 | 2.605 | 3.054 | 61.91 | 53.3 |
| 2.1 | -2.32 | -4.96 | -0.91 | 15.28 | 15.27 | 15.48 | 2.536 | 3.026 | 64.41 | 53.3 |
| 2.2 | -2.71 | -4.86 | -1.39 | 14.64 | 14.26 | 15.46 | 2.460 | 3.006 | 67.02 | 53.3 |
| 2.3 | -3.04 | -4.78 | -2.13 | 13.95 | 13.45 | 15.17 | 2.372 | 2.991 | 69.72 | 53.5 |
| 2.4 | -3.35 | -4.82 | -2.90 | 13.24 | 12.68 | 14.53 | 2.269 | 2.972 | 72.29 | 53.6 |
| 2.5 | -3.61 | -4.86 | -3.47 | 12.43 | 11.86 | 13.61 | 2.152 | 2.935 | 74.37 | 53.7 |
| 2.6 | -3.70 | -4.80 | -3.73 | 11.56 | 11.01 | 12.61 | 2.042 | 2.871 | 75.66 | 53.4 |
| 2.7 | -3.57 | -4.61 | -3.73 | 10.79 | 10.23 | 11.75 | 1.956 | 2.792 | 76.41 | 52.8 |
| 2.8 | -3.39 | -4.37 | -3.65 | 10.26 | 9.58 | 11.09 | 1.895 | 2.720 | 77.18 | 52.0 |
| 2.9 | -3.29 | -4.14 | -3.62 | 9.87 | 9.05 | 10.54 | 1.845 | 2.662 | 78.24 | 51.5 |
| 3.0 | -3.32 | -3.93 | -3.59 | 9.52 | 8.60 | 10.04 | 1.795 | 2.615 | 79.51 | 51.1 |
| 3.1 | -3.42 | -3.77 | -3.56 | 9.11 | 8.23 | 9.59 | 1.744 | 2.574 | 80.87 | 50.8 |
| 3.2 | -3.48 | -3.68 | -3.54 | 8.64 | 7.89 | 9.21 | 1.692 | 2.536 | 82.25 | 50.6 |
| 3.3 | -3.48 | -3.66 | -3.59 | 8.19 | 7.53 | 8.89 | 1.639 | 2.503 | 83.70 | 50.5 |
| 3.4 | -3.51 | -3.65 | -3.74 | 7.80 | 7.10 | 8.56 | 1.579 | 2.475 | 85.30 | 50.6 |
| 3.5 | -3.60 | -3.61 | -3.95 | 7.36 | 6.63 | 8.12 | 1.506 | 2.447 | 86.79 | 50.9 |
| 3.6 | -3.65 | -3.49 | -4.11 | 6.80 | 6.11 | 7.55 | 1.420 | 2.402 | 87.63 | 51.1 |
| 3.7 | -3.55 | -3.25 | -4.16 | 6.20 | 5.60 | 6.90 | 1.337 | 2.332 | 87.47 | 50.9 |
| 3.8 | -3.33 | -2.88 | -4.05 | 5.68 | 5.19 | 6.24 | 1.271 | 2.244 | 86.44 | 50.0 |
| 3.9 | -3.07 | -2.48 | -3.79 | 5.24 | 4.97 | 5.65 | 1.230 | 2.150 | 84.99 | 48.6 |
| 4.0 | -2.75 | -2.18 | -3.44 | 4.86 | 4.88 | 5.23 | 1.210 | 2.062 | 83.61 | 46.9 |
| 4.1 | -2.37 | -2.01 | -3.11 | 4.57 | 4.79 | 4.95 | 1.201 | 1.985 | 82.50 | 45.3 |
| 4.2 | -1.98 | -1.83 | -2.85 | 4.42 | 4.64 | 4.74 | 1.201 | 1.914 | 81.48 | 43.5 |
| 4.3 | -1.64 | -1.59 | -2.62 | 4.39 | 4.52 | 4.54 | 1.213 | 1.849 | 80.60 | 41.7 |
| 4.4 | -1.39 | -1.35 | -2.40 | 4.46 | 4.52 | 4.37 | 1.236 | 1.800 | 80.26 | 40.1 |
| 4.5 | -1.25 | -1.18 | -2.17 | 4.58 | 4.59 | 4.25 | 1.263 | 1.769 | 80.70 | 39.0 |
| 4.6 | -1.26 | -1.10 | -1.96 | 4.68 | 4.69 | 4.19 | 1.286 | 1.758 | 81.96 | 38.4 |
| 4.7 | -1.35 | -1.11 | -1.82 | 4.69 | 4.80 | 4.19 | 1.295 | 1.761 | 83.89 | 38.3 |
| 4.8 | -1.42 | -1.22 | -1.77 | 4.58 | 4.87 | 4.20 | 1.286 | 1.768 | 86.00 | 38.5 |
| 4.9 | -1.40 | -1.39 | -1.77 | 4.44 | 4.84 | 4.15 | 1.266 | 1.767 | 87.78 | 38.8 |
| 5.0 | -1.33 | -1.56 | -1.77 | 4.37 | 4.72 | 4.05 | 1.244 | 1.761 | 89.24 | 38.9 |
| 5.1 | -1.33 | -1.70 | -1.75 | 4.40 | 4.52 | 3.94 | 1.221 | 1.756 | 90.75 | 39.1 |
| 5.2 | -1.46 | -1.78 | -1.73 | 4.41 | 4.27 | 3.83 | 1.190 | 1.752 | 92.34 | 39.6 |
| 5.3 | -1.66 | -1.76 | -1.72 | 4.28 | 3.98 | 3.71 | 1.147 | 1.739 | 93.44 | 40.0 |
| 5.4 | -1.78 | -1.64 | -1.70 | 4.00 | 3.74 | 3.56 | 1.102 | 1.708 | 93.50 | 39.9 |
| 5.5 | -1.76 | -1.47 | -1.63 | 3.68 | 3.58 | 3.39 | 1.069 | 1.662 | 92.67 | 39.3 |
| 5.6 | -1.63 | -1.31 | -1.53 | 3.43 | 3.52 | 3.25 | 1.054 | 1.613 | 91.54 | 38.2 |
| 5.7 | -1.46 | -1.21 | -1.41 | 3.26 | 3.51 | 3.15 | 1.053 | 1.571 | 90.74 | 37.0 |
| 5.8 | -1.29 | -1.16 | -1.30 | 3.18 | 3.51 | 3.10 | 1.059 | 1.540 | 90.53 | 36.0 |
| 5.9 | -1.15 | -1.16 | -1.21 | 3.13 | 3.48 | 3.06 | 1.062 | 1.517 | 90.74 | 35.2 |
| 6.0 | -1.04 | -1.15 | -1.13 | 3.13 | 3.42 | 3.02 | 1.065 | 1.497 | 91.05 | 34.5 |
| 6.1 | -0.97 | -1.11 | -1.06 | 3.14 | 3.35 | 3.00 | 1.070 | 1.480 | 91.50 | 33.9 |
| 6.2 | -0.93 | -1.06 | -1.00 | 3.16 | 3.31 | 3.00 | 1.075 | 1.467 | 92.21 | 33.4 |
| 6.3 | -0.92 | -1.01 | -0.95 | 3.16 | 3.28 | 3.01 | 1.081 | 1.458 | 93.11 | 33.0 |
| 6.4 | -0.90 | -0.95 | -0.92 | 3.16 | 3.30 | 3.02 | 1.088 | 1.453 | 94.22 | 32.7 |
| 6.5 | -0.90 | -0.94 | -0.90 | 3.18 | 3.35 | 3.05 | 1.097 | 1.456 | 95.89 | 32.7 |
| 6.6 | -0.93 | -0.98 | -0.92 | 3.18 | 3.42 | 3.10 | 1.102 | 1.468 | 98.22 | 33.0 |
| 6.7 | -0.97 | -1.07 | -0.98 | 3.16 | 3.47 | 3.15 | 1.097 | 1.487 | 100.95 | 33.6 |
| 6.8 | -0.99 | -1.22 | -1.07 | 3.15 | 3.49 | 3.17 | 1.085 | 1.507 | 103.89 | 34.4 |
| 6.9 | -1.04 | -1.39 | -1.20 | 3.15 | 3.46 | 3.15 | 1.063 | 1.530 | 107.01 | 35.5 |
| 7.0 | -1.12 | -1.57 | -1.34 | 3.14 | 3.35 | 3.09 | 1.029 | 1.551 | 110.01 | 36.8 |
| 7.1 | -1.21 | -1.71 | -1.47 | 3.10 | 3.19 | 2.96 | 0.986 | 1.562 | 112.37 | 38.2 |
| 7.2 | -1.31 | -1.81 | -1.55 | 3.03 | 3.00 | 2.79 | 0.942 | 1.563 | 114.04 | 39.4 |
| 7.3 | -1.40 | -1.88 | -1.58 | 2.95 | 2.80 | 2.64 | 0.897 | 1.557 | 115.21 | 40.5 |
| 7.4 | -1.49 | -1.90 | -1.59 | 2.83 | 2.57 | 2.49 | 0.852 | 1.545 | 115.86 | 41.5 |
| 7.5 | -1.56 | -1.87 | -1.59 | 2.70 | 2.36 | 2.34 | 0.809 | 1.525 | 115.92 | 42.3 |
| 7.6 | -1.60 | -1.80 | -1.56 | 2.54 | 2.19 | 2.20 | 0.772 | 1.499 | 115.46 | 42.8 |
| 7.7 | -1.60 | -1.72 | -1.51 | 2.40 | 2.07 | 2.08 | 0.743 | 1.470 | 114.70 | 42.9 |
| 7.8 | -1.58 | -1.66 | -1.45 | 2.29 | 1.97 | 2.00 | 0.722 | 1.444 | 114.12 | 42.9 |
| 7.9 | -1.58 | -1.61 | -1.41 | 2.19 | 1.88 | 1.94 | 0.704 | 1.424 | 114.05 | 43.0 |
| 8.0 | -1.60 | -1.57 | -1.40 | 2.08 | 1.78 | 1.90 | 0.682 | 1.409 | 114.27 | 43.4 |
| 8.1 | -1.60 | -1.52 | -1.41 | 1.96 | 1.69 | 1.83 | 0.656 | 1.393 | 114.38 | 44.0 |
| 8.2 | -1.58 | -1.48 | -1.43 | 1.84 | 1.61 | 1.74 | 0.630 | 1.375 | 114.32 | 44.6 |
| 8.3 | -1.56 | -1.43 | -1.44 | 1.74 | 1.53 | 1.63 | 0.602 | 1.357 | 114.14 | 45.4 |
| 8.4 | -1.56 | -1.39 | -1.42 | 1.63 | 1.45 | 1.51 | 0.574 | 1.336 | 113.74 | 46.2 |
| 8.5 | -1.54 | -1.35 | -1.38 | 1.52 | 1.37 | 1.40 | 0.544 | 1.312 | 113.01 | 47.0 |
| 8.6 | -1.52 | -1.31 | -1.33 | 1.39 | 1.29 | 1.30 | 0.516 | 1.284 | 111.94 | 47.7 |
| 8.7 | -1.47 | -1.26 | -1.27 | 1.26 | 1.22 | 1.21 | 0.490 | 1.254 | 110.60 | 48.3 |
| 8.8 | -1.41 | -1.21 | -1.21 | 1.14 | 1.14 | 1.13 | 0.465 | 1.221 | 108.94 | 48.8 |
| 8.9 | -1.34 | -1.14 | -1.15 | 1.04 | 1.07 | 1.06 | 0.444 | 1.186 | 107.00 | 49.1 |
| 9.0 | -1.26 | -1.07 | -1.09 | 0.95 | 1.01 | 0.99 | 0.427 | 1.151 | 104.97 | 49.1 |
| 9.1 | -1.17 | -1.01 | -1.04 | 0.87 | 0.97 | 0.93 | 0.413 | 1.116 | 102.92 | 49.1 |
| 9.2 | -1.09 | -0.96 | -0.97 | 0.80 | 0.92 | 0.87 | 0.400 | 1.081 | 100.77 | 48.9 |
| 9.3 | -1.01 | -0.89 | -0.91 | 0.75 | 0.87 | 0.82 | 0.390 | 1.045 | 98.46 | 48.5 |
| 9.4 | -0.94 | -0.82 | -0.85 | 0.70 | 0.85 | 0.78 | 0.384 | 1.009 | 96.10 | 47.8 |
| 9.5 | -0.86 | -0.76 | -0.79 | 0.65 | 0.84 | 0.74 | 0.382 | 0.975 | 93.87 | 46.8 |
| 9.6 | -0.78 | -0.73 | -0.73 | 0.62 | 0.85 | 0.71 | 0.384 | 0.945 | 91.97 | 45.7 |
| 9.7 | -0.70 | -0.73 | -0.67 | 0.60 | 0.86 | 0.68 | 0.386 | 0.922 | 90.68 | 44.6 |
| 9.8 | -0.64 | -0.75 | -0.62 | 0.59 | 0.83 | 0.67 | 0.384 | 0.905 | 89.89 | 44.1 |
| 9.9 | -0.59 | -0.77 | -0.59 | 0.58 | 0.76 | 0.65 | 0.374 | 0.886 | 88.93 | 44.1 |
| 10.0 | -0.54 | -0.74 | -0.56 | 0.57 | 0.67 | 0.63 | 0.361 | 0.862 | 87.33 | 44.2 |
| 10.1 | -0.50 | -0.69 | -0.53 | 0.56 | 0.59 | 0.61 | 0.351 | 0.833 | 85.22 | 44.1 |
| 10.2 | -0.46 | -0.62 | -0.50 | 0.55 | 0.54 | 0.58 | 0.345 | 0.802 | 82.94 | 43.7 |
| 10.5 | -0.36 | -0.45 | -0.38 | 0.52 | 0.43 | 0.50 | 0.337 | 0.714 | 75.98 | 41.4 |
| 11.0 | -0.24 | -0.21 | -0.22 | 0.42 | 0.39 | 0.41 | 0.347 | 0.584 | 65.09 | 35.5 |
| 11.5 | -0.08 | -0.04 | -0.05 | 0.31 | 0.35 | 0.31 | 0.369 | 0.441 | 51.45 | 28.8 |
| 12.0 | 0.08 | 0.03 | 0.08 | 0.27 | 0.33 | 0.28 | 0.425 | 0.342 | 41.57 | 20.8 |
| 12.5 | 0.18 | 0.14 | 0.19 | 0.23 | 0.25 | 0.23 | 0.481 | 0.246 | 31.23 | 14.7 |
| 13.0 | 0.29 | 0.25 | 0.31 | 0.19 | 0.20 | 0.19 | 0.560 | 0.173 | 22.81 | 9.1 |
| 13.5 | 0.40 | 0.36 | 0.41 | 0.15 | 0.16 | 0.17 | 0.637 | 0.127 | 17.37 | 5.5 |
| 14.0 | 0.50 | 0.45 | 0.49 | 0.14 | 0.13 | 0.14 | 0.701 | 0.097 | 13.77 | 3.4 |
| 14.5 | 0.59 | 0.55 | 0.57 | 0.14 | 0.12 | 0.13 | 0.760 | 0.085 | 12.50 | 2.1 |
| 15.0 | 0.65 | 0.63 | 0.64 | 0.13 | 0.10 | 0.12 | 0.804 | 0.073 | 11.11 | 1.3 |
| 15.5 | 0.72 | 0.71 | 0.71 | 0.12 | 0.09 | 0.11 | 0.846 | 0.063 | 9.97 | 0.8 |
| 16.0 | 0.78 | 0.78 | 0.78 | 0.11 | 0.09 | 0.10 | 0.884 | 0.055 | 8.85 | 0.5 |
| 16.5 | 0.84 | 0.84 | 0.85 | 0.10 | 0.09 | 0.09 | 0.919 | 0.050 | 8.30 | 0.2 |
| 17.0 | 0.90 | 0.90 | 0.91 | 0.09 | 0.08 | 0.08 | 0.952 | 0.043 | 7.39 | 0.1 |
| 17.5 | 0.97 | 0.97 | 0.98 | 0.07 | 0.07 | 0.07 | 0.988 | 0.036 | 6.35 | 0.0 |

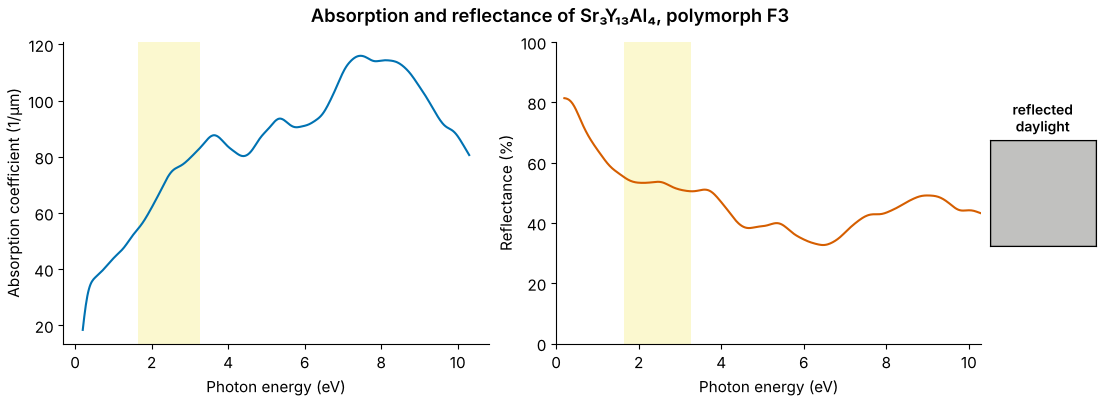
Ordering F3-3 (Cm). The absorption coefficient of the mean permittivity (left), and the reflectance face on as a mean over polarisations, smoothed by 0.05 eV (middle). Yellow marks the visible range. The square is the colour of reflected daylight.

Reflected daylight has the CIELAB coordinates L* 78, a* -1, b* 1, which is light grey.

#### Energy loss and films

A fast electron loses energy in proportion to −Im(1/ε), which peaks at a plasmon, where ε₁ passes through zero. A peak at which ε₁ stays far from zero comes from transitions between bands, and the main plasmon can lie above the range shown. Local fields, which are left out, move such peaks.

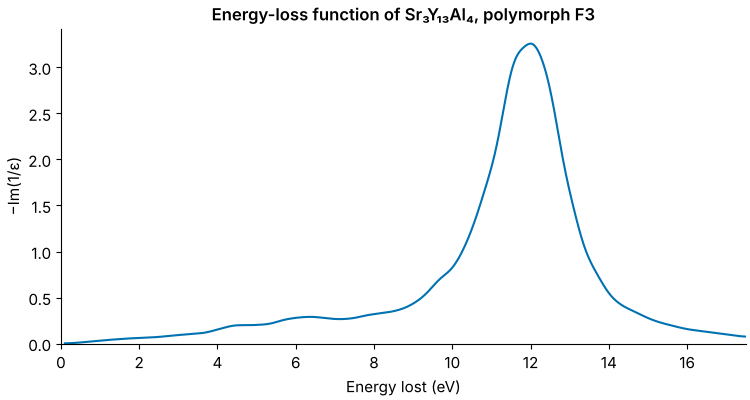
Ordering F3-3 (Cm). The loss function of the mean permittivity, as fast electrons would see it at small angles, smoothed by 0.1 eV.

| Peak (eV) | −Im(1/ε) | ε₁ there | ε₂ there |
| --- | --- | --- | --- |
| 12.00 | 3.26 | 0.06 | 0.29 |

A free-standing film of thickness d passes the share |(1 − r²) e^(iδ) / (1 − r² e^(2iδ))|² of the light, with r = (√ε − 1)/(√ε + 1) and δ = 2π √ε d/λ. The table gives it in %, for the mean permittivity.

| Wavelength (nm) | 5 nm | 20 nm | 50 nm |
| --- | --- | --- | --- |
| 193 | 61.8 | 17.2 | 1.1 |
| 248 | 60.0 | 16.7 | 1.3 |
| 355 | 55.1 | 13.8 | 1.1 |
| 405 | 53.4 | 13.6 | 1.4 |
| 486 | 50.6 | 12.7 | 1.4 |
| 589 | 50.1 | 13.2 | 2.0 |
| 656 | 51.1 | 14.1 | 2.5 |
| 1064 | 53.0 | 15.5 | 3.4 |
| 1550 | 51.1 | 14.3 | 3.2 |
| 2500 | 44.4 | 10.7 | 2.3 |

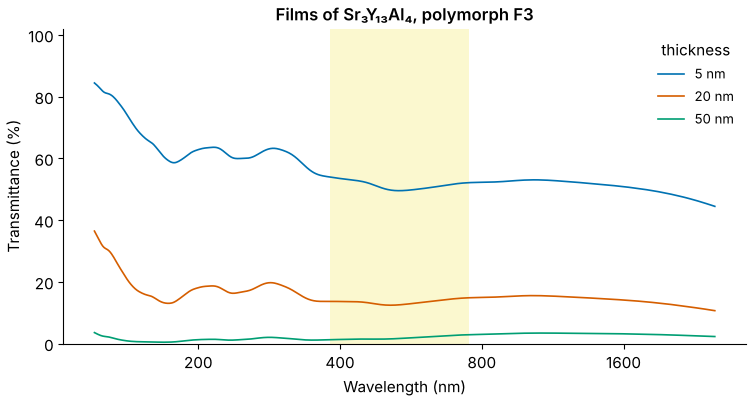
Ordering F3-3 (Cm). The transmittance of free-standing films of fine grains. Yellow marks the visible range.

#### Error bars

Each value was found again on each mesh alone. Its error bar is their standard deviation. The meshes are close to each other, and all have the same count along a₃, so that covers only part of the sampling's error, and not the smearing, the functional or the assumed damping.

|  | Value | 2×2×2 | 3×3×2 | 4×4×2 | ± |
| --- | --- | --- | --- | --- | --- |
| Plasma energy of the free electrons, as a root mean square (eV) | 0.81 | left out | 0.85 | 0.76 | 0.07 |
| Least principal plasma energy (eV) | 0.66 | left out | 0.64 | 0.65 | 0.00 |
| Greatest principal plasma energy (eV) | 0.99 | left out | 1.08 | 0.90 | 0.13 |
| Reflectance at 193 nm (%) | 32.7 | 32.4 | 33.0 | 32.7 | 0.3 |
| Reflectance at 450 nm (%) | 52.3 | 52.6 | 52.3 | 52.1 | 0.3 |
| Reflectance at 589 nm (%) | 53.3 | 55.1 | 52.4 | 52.4 | 1.6 |
| Reflectance at 1550 nm (%) | 68.4 | 71.8 | 66.6 | 66.7 | 3.0 |

### Means over the orderings

The weights are scaled to add to one: 0.985 and 0.015. The spread is the weighted standard deviation, and the error bar is the weighted mean of the orderings' own.

|  | F3-1 (Cm) | F3-3 (Cm) | Weighted mean | Spread |
| --- | --- | --- | --- | --- |
| Plasma energy of the free electrons, as a root mean square (eV) | 1.44 | 0.81 | 1.43 | 0.08 |
| Least principal plasma energy (eV) | 0.97 | 0.66 | 0.96 | 0.04 |
| Greatest principal plasma energy (eV) | 2.03 | 0.99 | 2.02 | 0.12 |
| Reflectance at 193 nm (%) | 32.8 | 32.7 | 32.8 ± 0.2 | 0.0 |
| Reflectance at 450 nm (%) | 52.0 | 52.3 | 52.0 ± 0.2 | 0.0 |
| Reflectance at 589 nm (%) | 52.0 | 53.3 | 52.1 ± 0.2 | 0.2 |
| Reflectance at 1550 nm (%) | 66.3 | 68.4 | 66.3 ± 0.2 | 0.3 |

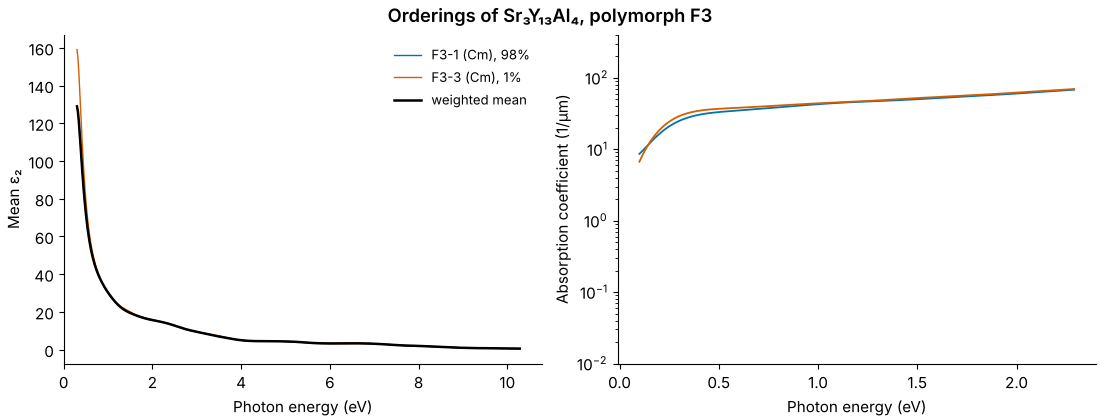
The mean ε₂ of each ordering, with the weight that it stands for at 300 K, and their weighted mean, smoothed by 0.05 eV (left), and each one's absorption near its edge (right). Any shift is each ordering's own.

### Limits

The means and the spread mix two methods: the principal plasma energies are BoltzTraP2's in F3-1 (Cm) (0.969, 1.072 and 2.034 eV, from a separate interpolation of the bands), and VASP's rougher ones in F3-3 (Cm).

The filling is smeared by 0.2 eV, which lowers the plasma energy of a band not much wider than that. The error bars don't cover it.

Along an axis with only two k-points symmetry can cancel the velocity, so VASP's plasma energy along it is probably too low, and a value near zero isn't a result.

n, k, α, the loss function and the films use the plain mean of ε, which is rough wherever ε₁ has unlike signs along the axes.



Further known sources of error: the limited number of empty bands.

## Fermi surface and conduction of Sr3Y13Al4 (F3)

The bands are VASP's, in r²SCAN, with a Hubbard U where the polymorph has one.

The values are those of state F3-1, which stands for 98% of the polymorph at 300 K. The other orderings are left out.

The cell, in Å, is the one relaxed in r²SCAN+rVV10, with 20 atoms. Tensors are in its Cartesian frame.

```
    0.0000    -3.7725     0.0000
   -6.3249     1.8862     0.0506
    2.1502     0.0000   -26.6089
```

The density was found in r²SCAN without spin polarisation or U, in VASP, with plane waves to 500 eV on a 9×9×2 mesh. The levels were then calculated on an 18×18×4 mesh, at 353 distinct points, and BoltzTraP2's Fourier series carried them to a 135×77×21 one. All that took 3353 s on 16 CPUs (AMD EPYC). These are the levels of the 8 bands that come nearest to the Fermi level, in eV from VASP's value of it, at the 120 points where one is nearest.

| k | Band 89 | Band 90 | Band 91 | Band 92 | Band 93 | Band 94 | Band 95 | Band 96 |
| --- | --- | --- | --- | --- | --- | --- | --- | --- |
| (−0.222, 0.056, 0) | −0.347 | −0.277 | −0.182 | −0.111 | −0.063 | 0.000 | 0.096 | 0.199 |
| (0.389, 0.222, 0) | −0.587 | −0.440 | −0.316 | −0.199 | −0.102 | 0.000 | 0.092 | 0.126 |
| (−0.333, 0, 0.25) | −0.380 | −0.342 | −0.272 | −0.156 | −0.036 | 0.000 | 0.020 | 0.151 |
| (0.389, 0.167, 0) | −0.582 | −0.432 | −0.301 | −0.179 | −0.137 | −0.001 | 0.114 | 0.158 |
| (0.056, 0.444, 0) | −0.184 | −0.118 | −0.001 | 0.062 | 0.297 | 0.332 | 0.643 | 0.773 |
| (−0.222, 0.056, 0.25) | −0.313 | −0.270 | −0.195 | −0.138 | −0.055 | 0.001 | 0.113 | 0.208 |
| (−0.111, 0.056, 0.25) | −0.130 | −0.080 | 0.001 | 0.028 | 0.151 | 0.165 | 0.337 | 0.412 |
| (0.333, 0.278, 0.25) | −0.485 | −0.357 | −0.291 | −0.188 | −0.146 | −0.024 | 0.001 | 0.119 |
| (0.278, −0.444, 0.25) | −0.455 | −0.386 | −0.263 | −0.201 | −0.141 | −0.061 | −0.001 | 0.119 |
| (−0.444, 0.167, 0.5) | −0.501 | −0.468 | −0.356 | −0.176 | 0.001 | 0.069 | 0.170 | 0.252 |
| (0.167, 0.278, 0.5) | −0.393 | −0.273 | −0.231 | −0.077 | 0.001 | 0.089 | 0.191 | 0.316 |
| (0.056, 0.333, 0) | −0.175 | −0.087 | 0.002 | 0.081 | 0.302 | 0.394 | 0.591 | 0.651 |
| (0.333, −0.389, 0.25) | −0.421 | −0.393 | −0.294 | −0.138 | −0.070 | −0.002 | 0.032 | 0.161 |
| (0.222, 0, 0.5) | −0.374 | −0.302 | −0.267 | −0.179 | −0.029 | −0.002 | 0.141 | 0.216 |
| (0.333, 0, 0.5) | −0.365 | −0.343 | −0.253 | −0.187 | −0.053 | −0.002 | 0.057 | 0.181 |
| (0.333, 0.056, 0.5) | −0.410 | −0.382 | −0.281 | −0.204 | −0.063 | −0.002 | 0.041 | 0.194 |
| (0.111, 0.111, 0.5) | −0.236 | −0.106 | −0.002 | 0.083 | 0.125 | 0.221 | 0.317 | 0.384 |
| (0.444, 0.278, 0.5) | −0.612 | −0.519 | −0.377 | −0.281 | 0.002 | 0.052 | 0.117 | 0.166 |
| (0.389, 0, 0) | −0.472 | −0.421 | −0.232 | −0.169 | −0.049 | 0.003 | 0.098 | 0.224 |
| (0.111, 0.111, 0) | −0.237 | −0.110 | 0.003 | 0.065 | 0.128 | 0.255 | 0.297 | 0.364 |
| (0, 0.278, 0) | −0.175 | −0.003 | 0.102 | 0.133 | 0.325 | 0.393 | 0.571 | 0.664 |
| (0.444, 0.222, 0.25) | −0.606 | −0.528 | −0.383 | −0.263 | 0.003 | 0.037 | 0.103 | 0.194 |
| (−0.167, 0.056, 0.5) | −0.246 | −0.205 | −0.139 | −0.041 | 0.003 | 0.069 | 0.202 | 0.331 |
| (0.056, 0.222, 0.5) | −0.189 | 0.003 | 0.026 | 0.131 | 0.290 | 0.389 | 0.461 | 0.567 |
| (0.056, 0.278, 0.5) | −0.183 | −0.021 | 0.003 | 0.088 | 0.334 | 0.414 | 0.489 | 0.607 |
| (−0.333, 0.056, 0) | −0.356 | −0.321 | −0.209 | −0.143 | −0.065 | 0.004 | 0.032 | 0.143 |
| (0.222, 0.389, 0) | −0.432 | −0.343 | −0.255 | −0.141 | −0.026 | 0.004 | 0.138 | 0.212 |
| (0.278, 0.056, 0.25) | −0.441 | −0.408 | −0.280 | −0.185 | −0.059 | −0.004 | 0.070 | 0.122 |
| (0.389, 0.111, 0.25) | −0.509 | −0.465 | −0.303 | −0.202 | −0.083 | 0.004 | 0.125 | 0.184 |
| (−0.167, 0.111, 0.25) | −0.244 | −0.211 | −0.120 | −0.058 | −0.004 | 0.082 | 0.208 | 0.299 |
| (−0.389, 0.167, 0.25) | −0.421 | −0.363 | −0.281 | −0.097 | −0.019 | 0.004 | 0.111 | 0.219 |
| (0, 0.278, 0.25) | −0.182 | −0.004 | 0.073 | 0.143 | 0.356 | 0.394 | 0.581 | 0.656 |
| (0.111, 0.333, 0.5) | −0.269 | −0.183 | −0.096 | −0.004 | 0.177 | 0.274 | 0.412 | 0.542 |
| (−0.389, 0.056, 0.25) | −0.438 | −0.373 | −0.217 | −0.154 | −0.050 | 0.005 | 0.108 | 0.202 |
| (−0.389, 0.111, 0.25) | −0.412 | −0.367 | −0.247 | −0.109 | −0.049 | −0.005 | 0.121 | 0.205 |
| (−0.444, 0.167, 0.25) | −0.507 | −0.467 | −0.357 | −0.159 | 0.005 | 0.037 | 0.175 | 0.248 |
| (0.056, 0.333, 0.25) | −0.196 | −0.046 | −0.005 | 0.043 | 0.338 | 0.407 | 0.550 | 0.670 |
| (0.278, 0.5, 0.25) | −0.445 | −0.351 | −0.261 | −0.194 | −0.112 | −0.061 | −0.005 | 0.088 |
| (0.278, −0.333, 0.25) | −0.430 | −0.380 | −0.296 | −0.219 | −0.113 | −0.005 | 0.031 | 0.180 |
| (−0.111, 0.056, 0.5) | −0.131 | −0.091 | −0.005 | 0.052 | 0.152 | 0.173 | 0.327 | 0.409 |
| (0, 0.333, 0.5) | −0.172 | −0.005 | 0.016 | 0.107 | 0.380 | 0.476 | 0.557 | 0.681 |
| (−0.389, 0.111, 0) | −0.429 | −0.357 | −0.249 | −0.091 | −0.044 | −0.006 | 0.096 | 0.215 |
| (0.167, 0, 0.25) | −0.257 | −0.193 | −0.150 | −0.112 | −0.006 | 0.102 | 0.210 | 0.283 |
| (0.278, 0, 0.25) | −0.436 | −0.346 | −0.260 | −0.161 | −0.073 | 0.006 | 0.069 | 0.161 |
| (−0.167, 0.056, 0.25) | −0.250 | −0.206 | −0.138 | −0.039 | −0.006 | 0.089 | 0.198 | 0.293 |
| (−0.333, 0.167, 0.25) | −0.339 | −0.290 | −0.241 | −0.116 | −0.068 | 0.006 | 0.026 | 0.170 |
| (0.444, 0.278, 0.25) | −0.613 | −0.523 | −0.384 | −0.269 | 0.006 | 0.044 | 0.108 | 0.176 |
| (−0.444, 0.278, 0.25) | −0.548 | −0.463 | −0.314 | −0.213 | 0.006 | 0.093 | 0.136 | 0.278 |
| (−0.389, 0.333, 0.25) | −0.438 | −0.349 | −0.251 | −0.177 | −0.034 | 0.006 | 0.134 | 0.232 |
| (0.222, 0.389, 0.25) | −0.429 | −0.352 | −0.261 | −0.128 | −0.033 | 0.006 | 0.118 | 0.219 |
| (0.111, 0.444, 0.25) | −0.261 | −0.216 | −0.112 | 0.006 | 0.162 | 0.258 | 0.518 | 0.596 |
| (0.167, 0, 0.5) | −0.252 | −0.205 | −0.169 | −0.084 | 0.006 | 0.087 | 0.207 | 0.305 |
| (−0.389, 0.111, 0.5) | −0.421 | −0.347 | −0.255 | −0.149 | −0.026 | 0.006 | 0.147 | 0.217 |
| (0.111, 0.278, 0.5) | −0.240 | −0.146 | −0.092 | −0.006 | 0.200 | 0.266 | 0.351 | 0.500 |
| (0.333, 0, 0) | −0.389 | −0.363 | −0.232 | −0.120 | −0.066 | 0.007 | 0.031 | 0.142 |
| (−0.389, 0.056, 0) | −0.442 | −0.373 | −0.221 | −0.140 | −0.039 | −0.007 | 0.097 | 0.215 |
| (0.333, 0.333, 0) | −0.490 | −0.376 | −0.297 | −0.182 | −0.118 | −0.018 | −0.007 | 0.109 |
| (0.056, 0.333, 0.5) | −0.194 | −0.058 | −0.007 | 0.061 | 0.328 | 0.430 | 0.521 | 0.662 |
| (0.444, 0.222, 0) | −0.625 | −0.520 | −0.396 | −0.241 | −0.008 | 0.033 | 0.105 | 0.198 |
| (0.222, 0.111, 0.25) | −0.430 | −0.383 | −0.294 | −0.214 | −0.099 | −0.008 | 0.085 | 0.134 |
| (−0.389, 0.278, 0.25) | −0.431 | −0.341 | −0.260 | −0.132 | −0.026 | 0.008 | 0.125 | 0.233 |
| (0.222, 0.444, 0.25) | −0.411 | −0.355 | −0.257 | −0.119 | −0.052 | −0.008 | 0.091 | 0.213 |
| (0.222, −0.333, 0.25) | −0.455 | −0.371 | −0.298 | −0.207 | −0.147 | −0.008 | 0.075 | 0.178 |
| (0.111, −0.167, 0.25) | −0.213 | −0.110 | −0.008 | 0.100 | 0.119 | 0.241 | 0.291 | 0.373 |
| (−0.333, 0.167, 0) | −0.329 | −0.314 | −0.223 | −0.144 | −0.069 | 0.009 | 0.029 | 0.151 |
| (0.111, 0.444, 0) | −0.261 | −0.212 | −0.122 | −0.009 | 0.204 | 0.231 | 0.526 | 0.600 |
| (0.389, 0, 0.25) | −0.469 | −0.398 | −0.275 | −0.193 | −0.041 | 0.009 | 0.129 | 0.240 |
| (0.222, 0.056, 0.5) | −0.447 | −0.360 | −0.284 | −0.185 | −0.058 | −0.009 | 0.105 | 0.198 |
| (−0.333, 0.167, 0.5) | −0.352 | −0.267 | −0.255 | −0.095 | −0.069 | −0.009 | 0.037 | 0.189 |
| (−0.167, 0.056, 0) | −0.247 | −0.213 | −0.117 | −0.058 | −0.010 | 0.103 | 0.214 | 0.246 |
| (−0.111, 0.056, 0) | −0.131 | −0.054 | −0.012 | 0.010 | 0.151 | 0.158 | 0.347 | 0.410 |
| (0.278, 0.111, 0) | −0.437 | −0.399 | −0.328 | −0.186 | −0.115 | −0.010 | 0.045 | 0.100 |
| (0.389, 0.111, 0) | −0.535 | −0.445 | −0.277 | −0.195 | −0.116 | 0.010 | 0.119 | 0.190 |
| (0.5, 0.167, 0) | −0.629 | −0.562 | −0.368 | −0.248 | 0.010 | 0.033 | 0.185 | 0.243 |
| (0.111, 0.222, 0) | −0.234 | −0.128 | −0.032 | 0.010 | 0.179 | 0.221 | 0.360 | 0.423 |
| (0, 0.222, 0.25) | −0.192 | 0.010 | 0.063 | 0.205 | 0.291 | 0.393 | 0.504 | 0.585 |
| (0.278, 0.222, 0.25) | −0.403 | −0.340 | −0.276 | −0.219 | −0.136 | −0.058 | 0.010 | 0.130 |
| (0.056, 0.444, 0.25) | −0.186 | −0.111 | −0.010 | 0.072 | 0.284 | 0.350 | 0.624 | 0.776 |
| (0.056, −0.278, 0.25) | −0.184 | −0.010 | 0.073 | 0.127 | 0.257 | 0.376 | 0.463 | 0.577 |
| (0.278, 0.167, 0.5) | −0.401 | −0.367 | −0.296 | −0.206 | −0.160 | −0.047 | −0.010 | 0.159 |
| (0.111, 0.222, 0.5) | −0.220 | −0.128 | −0.049 | 0.010 | 0.170 | 0.268 | 0.319 | 0.442 |
| (0.222, 0.389, 0.5) | −0.400 | −0.371 | −0.268 | −0.112 | −0.042 | 0.010 | 0.097 | 0.226 |
| (0, 0, 0) | −0.058 | −0.011 | 0.034 | 0.060 | 0.185 | 0.313 | 0.465 | 0.538 |
| (−0.444, 0.167, 0) | −0.551 | −0.465 | −0.321 | −0.192 | 0.011 | 0.052 | 0.152 | 0.268 |
| (−0.389, 0.167, 0) | −0.423 | −0.363 | −0.283 | −0.080 | −0.024 | 0.011 | 0.081 | 0.216 |
| (0.222, 0, 0.25) | −0.395 | −0.335 | −0.230 | −0.168 | −0.057 | 0.011 | 0.126 | 0.212 |
| (−0.278, 0, 0.25) | −0.423 | −0.339 | −0.259 | −0.178 | −0.080 | −0.011 | 0.019 | 0.166 |
| (0.389, 0.167, 0.25) | −0.547 | −0.438 | −0.323 | −0.212 | −0.081 | −0.011 | 0.110 | 0.161 |
| (0.111, 0.222, 0.25) | −0.235 | −0.108 | −0.066 | −0.011 | 0.196 | 0.259 | 0.332 | 0.433 |
| (0.389, 0.222, 0.25) | −0.578 | −0.407 | −0.337 | −0.231 | −0.087 | 0.011 | 0.089 | 0.135 |
| (0.5, 0.333, 0.25) | −0.628 | −0.554 | −0.370 | −0.242 | −0.011 | 0.052 | 0.202 | 0.216 |
| (0.111, 0.5, 0.25) | −0.275 | −0.216 | −0.102 | 0.011 | 0.159 | 0.254 | 0.496 | 0.577 |
| (−0.389, 0.056, 0.5) | −0.430 | −0.352 | −0.236 | −0.204 | −0.030 | 0.011 | 0.134 | 0.214 |
| (0.278, 0, 0) | −0.434 | −0.344 | −0.280 | −0.146 | −0.100 | −0.012 | 0.051 | 0.150 |
| (−0.333, 0.111, 0.25) | −0.326 | −0.280 | −0.231 | −0.136 | −0.068 | −0.012 | 0.030 | 0.143 |
| (−0.278, 0.222, 0.25) | −0.397 | −0.278 | −0.235 | −0.158 | −0.111 | −0.012 | 0.090 | 0.169 |
| (0.167, −0.389, 0.25) | −0.339 | −0.286 | −0.190 | −0.099 | −0.012 | 0.078 | 0.144 | 0.261 |
| (0.111, 0.056, 0.5) | −0.196 | −0.105 | −0.012 | 0.105 | 0.122 | 0.224 | 0.294 | 0.389 |
| (−0.389, 0.167, 0.5) | −0.441 | −0.348 | −0.281 | −0.112 | −0.016 | 0.012 | 0.141 | 0.233 |
| (0.111, 0.389, 0.5) | −0.278 | −0.209 | −0.097 | 0.012 | 0.145 | 0.273 | 0.479 | 0.573 |
| (0.111, 0.056, 0) | −0.198 | −0.122 | −0.013 | 0.071 | 0.121 | 0.261 | 0.313 | 0.351 |
| (0.389, 0.056, 0) | −0.483 | −0.466 | −0.252 | −0.196 | −0.077 | 0.013 | 0.109 | 0.219 |
| (−0.444, 0.111, 0) | −0.566 | −0.448 | −0.333 | −0.188 | −0.013 | 0.029 | 0.163 | 0.268 |
| (0.111, 0.111, 0.25) | −0.229 | −0.111 | −0.013 | 0.070 | 0.129 | 0.252 | 0.310 | 0.364 |
| (0.056, 0.389, 0.25) | −0.202 | −0.073 | −0.013 | 0.042 | 0.320 | 0.376 | 0.593 | 0.722 |
| (0.056, −0.444, 0.25) | −0.191 | −0.130 | 0.013 | 0.085 | 0.258 | 0.398 | 0.614 | 0.710 |
| (0.5, 0.111, 0) | −0.657 | −0.551 | −0.393 | −0.234 | −0.014 | 0.032 | 0.191 | 0.254 |
| (−0.333, 0.111, 0) | −0.341 | −0.304 | −0.221 | −0.145 | −0.068 | 0.014 | 0.022 | 0.147 |
| (0.333, 0, 0.25) | −0.379 | −0.363 | −0.198 | −0.165 | −0.086 | −0.014 | 0.104 | 0.168 |
| (−0.111, 0, 0.25) | −0.166 | −0.082 | −0.014 | 0.063 | 0.129 | 0.210 | 0.318 | 0.389 |
| (0.389, 0.056, 0.25) | −0.488 | −0.453 | −0.287 | −0.203 | −0.063 | 0.014 | 0.127 | 0.217 |
| (0, 0.444, 0.25) | −0.165 | −0.062 | 0.014 | 0.090 | 0.354 | 0.389 | 0.655 | 0.808 |
| (0.111, −0.278, 0.25) | −0.228 | −0.104 | 0.014 | 0.053 | 0.117 | 0.220 | 0.326 | 0.404 |
| (0.111, −0.222, 0.25) | −0.238 | −0.107 | 0.014 | 0.077 | 0.127 | 0.217 | 0.312 | 0.379 |
| (0, 0.222, 0) | −0.185 | 0.015 | 0.092 | 0.190 | 0.275 | 0.381 | 0.506 | 0.591 |
| (0.444, 0.278, 0) | −0.616 | −0.527 | −0.388 | −0.258 | 0.015 | 0.031 | 0.103 | 0.183 |
| (0.444, 0.167, 0.25) | −0.574 | −0.551 | −0.391 | −0.240 | −0.015 | 0.037 | 0.106 | 0.222 |
| (0.056, 0.222, 0.25) | −0.199 | −0.015 | 0.040 | 0.135 | 0.291 | 0.359 | 0.497 | 0.566 |
| (0.278, 0.278, 0.25) | −0.408 | −0.316 | −0.271 | −0.212 | −0.128 | −0.056 | 0.015 | 0.127 |
| (0.056, −0.333, 0.25) | −0.172 | −0.041 | 0.015 | 0.120 | 0.291 | 0.398 | 0.506 | 0.617 |

For the density VASP printed:

```
       N       E                     dE             d eps       ncg     rms          rms(c)
DAV:   1    -0.204625598875E+04   -0.20463E+04   -0.13041E+04 19034   0.190E+02    0.244E+02
DAV:   2    -0.873267684612E+04   -0.66864E+04   -0.16416E+05 21428   0.461E+02    0.784E+02
DAV:   3    -0.382291094569E+04    0.49098E+04   -0.70146E+03 17654   0.250E+02    0.614E+02
DAV:   4    -0.165996472045E+04    0.21629E+04   -0.18353E+03 19576   0.846E+01    0.268E+02
DAV:   5    -0.380872237146E+03    0.12791E+04   -0.18293E+04 21950   0.171E+02    0.300E+02
DAV:   6    -0.534267097326E+03   -0.15339E+03   -0.23359E+03 15640   0.112E+02    0.135E+02
DAV:   7    -0.402341014713E+03    0.13193E+03   -0.37848E+02 17980   0.338E+01    0.105E+02
DAV:   8    -0.380664052270E+03    0.21677E+02   -0.25232E+02 17152   0.191E+01    0.952E+01
DAV:   9    -0.368928189932E+03    0.11736E+02   -0.14197E+02 16394   0.142E+01    0.715E+01
DAV:  10    -0.366807596812E+03    0.21206E+01   -0.57512E+01 17552   0.120E+01    0.759E+01
DAV:  11    -0.365662628039E+03    0.11450E+01   -0.15605E+01 16392   0.570E+00    0.669E+01
DAV:  12    -0.367813434836E+03   -0.21508E+01   -0.49593E+00 15728   0.335E+00    0.698E+01
DAV:  13    -0.366932478055E+03    0.88096E+00   -0.41575E-01 16312   0.142E+00    0.679E+01
DAV:  14    -0.366580507186E+03    0.35197E+00   -0.21425E+00 16664   0.155E+00    0.653E+01
DAV:  15    -0.364461342917E+03    0.21192E+01   -0.38633E+00 15972   0.204E+00    0.634E+01
DAV:  16    -0.359735536537E+03    0.47258E+01   -0.55957E+00 15176   0.388E+00    0.506E+01
DAV:  17    -0.356281866299E+03    0.34537E+01   -0.93308E+00 15848   0.564E+00    0.333E+01
DAV:  18    -0.356439344174E+03   -0.15748E+00   -0.27838E+00 16216   0.289E+00    0.280E+01
DAV:  19    -0.356026753544E+03    0.41259E+00   -0.16252E+00 15976   0.209E+00    0.275E+01
DAV:  20    -0.356877161270E+03   -0.85041E+00   -0.28673E+00 17000   0.228E+00    0.316E+01
DAV:  21    -0.356401734991E+03    0.47543E+00   -0.29900E-01 15666   0.116E+00    0.310E+01
DAV:  22    -0.355892610455E+03    0.50912E+00   -0.18534E-01 14968   0.101E+00    0.294E+01
DAV:  23    -0.353592903861E+03    0.22997E+01   -0.75417E+00 15632   0.404E+00    0.187E+01
DAV:  24    -0.353592793420E+03    0.11044E-03   -0.13681E+00 14864   0.231E+00    0.178E+01
DAV:  25    -0.353556598334E+03    0.36195E-01   -0.12603E-01 16296   0.691E-01    0.174E+01
DAV:  26    -0.353574399591E+03   -0.17801E-01   -0.62124E-02 15096   0.344E-01    0.178E+01
DAV:  27    -0.353185871537E+03    0.38853E+00   -0.17397E+00 15544   0.205E+00    0.131E+01
DAV:  28    -0.353085208938E+03    0.10066E+00   -0.54806E-01 14952   0.189E+00    0.112E+01
DAV:  29    -0.353057044169E+03    0.28165E-01   -0.92262E-02 15888   0.814E-01    0.103E+01
DAV:  30    -0.353037648336E+03    0.19396E-01   -0.16404E-02 15728   0.318E-01    0.101E+01
DAV:  31    -0.352984426169E+03    0.53222E-01   -0.61321E-02 15168   0.490E-01    0.918E+00
DAV:  32    -0.352958520685E+03    0.25905E-01   -0.48627E-01 15824   0.106E+00    0.939E+00
DAV:  33    -0.352945735232E+03    0.12785E-01   -0.51807E-02 15720   0.648E-01    0.873E+00
DAV:  34    -0.352946228843E+03   -0.49361E-03   -0.80826E-03 15656   0.212E-01    0.860E+00
DAV:  35    -0.352944420006E+03    0.18088E-02   -0.87774E-04 15544   0.867E-02    0.837E+00
DAV:  36    -0.352941556284E+03    0.28637E-02   -0.21748E-01 15920   0.759E-01    0.649E+00
DAV:  37    -0.352956757431E+03   -0.15201E-01   -0.63262E-02 15128   0.686E-01    0.595E+00
DAV:  38    -0.352956323063E+03    0.43437E-03   -0.82147E-03 16304   0.216E-01    0.593E+00
DAV:  39    -0.352954489712E+03    0.18334E-02   -0.54517E-04 14768   0.701E-02    0.587E+00
DAV:  40    -0.352958970972E+03   -0.44813E-02   -0.80625E-04 11536   0.602E-02    0.594E+00
DAV:  41    -0.352960169359E+03   -0.11984E-02   -0.39729E-04 12624   0.626E-02    0.595E+00
DAV:  42    -0.352959680308E+03    0.48905E-03   -0.30530E-04 14200   0.494E-02    0.590E+00
DAV:  43    -0.352961342752E+03   -0.16624E-02   -0.12275E-03 14504   0.124E-01    0.587E+00
DAV:  44    -0.352976887019E+03   -0.15544E-01   -0.22627E-02 14736   0.546E-01    0.585E+00
DAV:  45    -0.352975220161E+03    0.16669E-02   -0.78249E-03 16344   0.211E-01    0.570E+00
DAV:  46    -0.352960313220E+03    0.14907E-01   -0.66919E-03 15872   0.189E-01    0.522E+00
DAV:  47    -0.352950082054E+03    0.10231E-01   -0.28611E-01 15640   0.938E-01    0.424E+00
DAV:  48    -0.352939394173E+03    0.10688E-01   -0.23484E-02 14624   0.431E-01    0.370E+00
DAV:  49    -0.352921256597E+03    0.18138E-01   -0.32674E-02 14584   0.499E-01    0.219E+00
DAV:  50    -0.352915415068E+03    0.58415E-02   -0.21404E-02 15752   0.497E-01    0.106E+00
DAV:  51    -0.352914755853E+03    0.65921E-03   -0.60298E-03 15848   0.216E-01    0.822E-01
DAV:  52    -0.352915362569E+03   -0.60672E-03   -0.18227E-03 14120   0.142E-01    0.861E-01
DAV:  53    -0.352915651061E+03   -0.28849E-03   -0.50742E-04 15112   0.641E-02    0.923E-01
DAV:  54    -0.352915853900E+03   -0.20284E-03   -0.22598E-04 11760   0.562E-02    0.988E-01
DAV:  55    -0.352915590288E+03    0.26361E-03   -0.18841E-04 11768   0.459E-02    0.870E-01
DAV:  56    -0.352915253641E+03    0.33665E-03   -0.23396E-04 12496   0.536E-02    0.719E-01
DAV:  57    -0.352914871594E+03    0.38205E-03   -0.62826E-04 13832   0.805E-02    0.463E-01
DAV:  58    -0.352914718502E+03    0.15309E-03   -0.34394E-04 13840   0.602E-02    0.276E-01
DAV:  59    -0.352914691875E+03    0.26627E-04   -0.70311E-05  8368   0.253E-02    0.217E-01
DAV:  60    -0.352914628269E+03    0.63606E-04   -0.20221E-04 10296   0.398E-02    0.929E-02
DAV:  61    -0.352914627525E+03    0.74345E-06   -0.59911E-05  7344   0.244E-02    0.565E-02
DAV:  62    -0.352914625746E+03    0.17793E-05   -0.55377E-05  8008   0.213E-02    0.358E-02
DAV:  63    -0.352914624275E+03    0.14711E-05   -0.17531E-05  6840   0.103E-02
   1 F= -.35291462E+03 E0= -.35285761E+03  d E =-.114037E+00
```

### The Fermi surface

Counting the electrons on the fine mesh at 300 K puts the Fermi level −1 meV from VASP's. The sheets are:

| Band | Share of the zone filled | States per eV and cell | Speed (10⁶ m/s) | Width (eV) |
| --- | --- | --- | --- | --- |
| 90 | 0.968 | 1.63 | 0.12 | 0.59 |
| 91 | 0.844 | 2.89 | 0.16 | 0.56 |
| 92 | 0.759 | 2.16 | 0.21 | 0.53 |
| 93 | 0.586 | 5.37 | 0.17 | 0.54 |
| 94 | 0.292 | 8.00 | 0.12 | 0.57 |
| 95 | 0.049 | 2.85 | 0.13 | 0.70 |
| 96 | 0.002 | 0.173 | 0.11 | 0.78 |

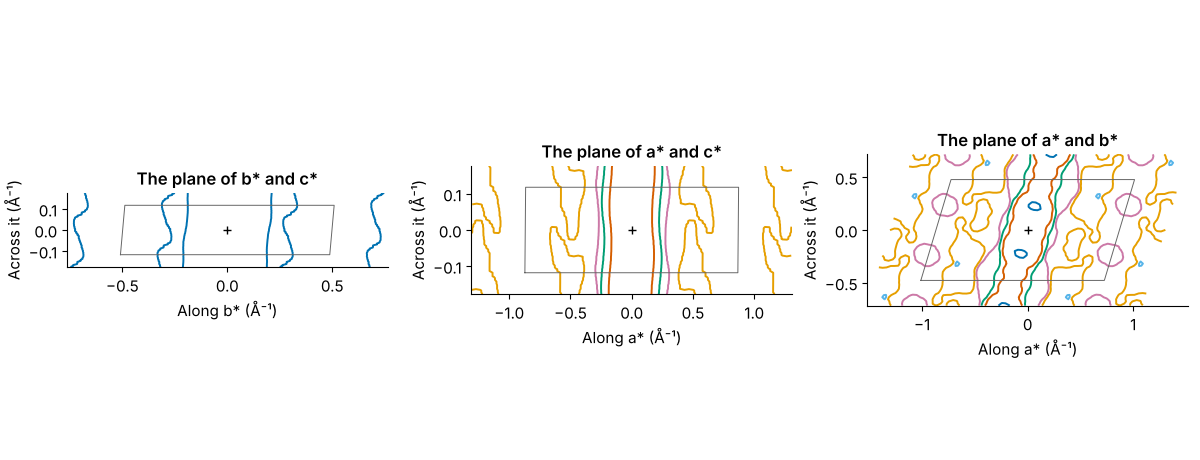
The Fermi surface of Sr3Y13Al4 (F3), cut by three planes through Γ, which the cross marks. The grey outline is one cell of the reciprocal lattice, whose a*, b* and c* lie along the Cartesian directions (−0.29, −0.96, −0.02), (−1.00, 0.00, −0.08) and (−0.01, 0.00, −1.00). A long, thin plane is stretched, so its two axes have different scales. Colours tell the bands apart.

### Conduction

With one time τ between collisions, σ/τ = e² ∑ vv (−∂f/∂E) over a unit volume. At 300 K, in 10¹⁹ S/(m s), it is:

```
    2.344     0.000     0.035
    0.000     8.456     0.000
    0.035     0.000     1.921
```

Each principal value gives a plasma energy ħ√(σ/τε₀). With one free path λ instead, σ/λ is the same sum with each term over its speed. In 10¹⁴ S/m² it is:

```
    1.673     0.000     0.033
    0.000     4.420     0.000
    0.033     0.000     1.435
```

7 bands cross the Fermi level, with 1.2 states per eV and atom and a root mean square speed of 0.15×10⁶ m/s. The unscreened plasma energies along the principal axes are 0.97, 1.1 and 2.0 eV. The product of the resistivity and the free path is 40×10⁻¹⁶ Ω m², the inverse of the mean σ/λ, which is for grains side by side.

| T (K) | Fermi level (meV) | States per eV and atom | σ/τ (S/(m s)) | σ/τ on the coarser mesh | S (μV/K) | S on the coarser mesh |
| --- | --- | --- | --- | --- | --- | --- |
| 300 | −1 | 1.16 | 4.24×10¹⁹ | 3.16×10¹⁹ | −1.4 | −1.0 |
| 600 | −1 | 1.11 | 4.17×10¹⁹ | 3.12×10¹⁹ | −5.8 | −8.6 |
| 900 | −1 | 1.08 | 4.12×10¹⁹ | 3.11×10¹⁹ | −8.1 | −12.7 |

### Limits

The cell has an odd number of electrons, so without spin polarisation it must come out as a metal. A doubled cell or magnetic order may open a gap, and this calculation tried neither. With the bands that adjoin them, those at the Fermi level span at least 2.3 eV. A large cell folds its bands, so one band's width doesn't show that the electrons are localised. Two bands touch within 0.1 eV of the Fermi level. The Fourier series rounds that crossing, which tends to make the density of states too high and the speeds too low. A mesh twice as coarse, on the same density, changes the mean σ/τ by 26%, and a Fourier series smooths the places where bands cross. Spin–orbit coupling is left out. The time between collisions wasn't calculated, since that needs the coupling to phonons, so no resistivity is predicted. One time for all carriers often gives a metal's Seebeck coefficient the wrong sign.

## Electron–phonon coupling and superconductivity of Sr3Y13Al4 in polymorph F3

Structure: F3-1 (Cm), 20 atoms, which stands for 98% of the polymorph's weight at 300 K; these results are for that ordering alone

Phonons scatter a metal's electrons between states at the Fermi level, and the strength λ of that scattering sets their extra mass and whether they pair. It is λ = N Σ ⟨|∂H/∂q|²⟩/ω², summed over the modes of a supercell, where N is its density of states for one spin, q is a mode's mass-weighted amplitude, and the mean is over pairs of states at the Fermi level.

The modes are sorted by frequency into groups. A group's modes are displaced together, each by A/ω with a random sign, so that the mean square change ΔH of the Hamiltonian is A² times the group's sum, apart from cross terms that average out over patterns of signs. A is set so that no atom moves by more than 0.04 Å. VASP calculates each arrangement forward and reversed. Its Hamiltonian is rebuilt among the states at rest within 2 eV of the Fermi level, from its levels and the overlaps of the smooth orbitals, and ΔH is half the difference of the two.

Gaussians stand for the Fermi surface, and their width is their standard deviation. S is the weighted sum of |ΔH|² over pairs of different states, and P their weight. Pairs that lie too close in wave vector for the supercell to tell apart have the rest of the weight, n² − P, where n is the mesh's own density of states. They take D, the variance of the states' own shifts. So the mean square is [S + (n² − P) D]/n², or S/P where P exceeds n².

The modes are those of the learned potential PET-MAD. The same runs correct their stiffness: r is DFT's restoring work on a group, −Σ F·u over the atoms' forces and displacements, over the potential's, which is A² for each mode. A group's coupling is then λ = N × mean square/(A² r), and its frequency is the potential's times √r.

### The density of states

The electron density of the primitive cell of 20 atoms was converged on a mesh of 7×4×1, in r²SCAN+rVV10:

```
ENCUT = 500
EDIFF = 2e-06
NBANDS = 111
ISMEAR = 0
SIGMA = 0.15
METAGGA = R2SCAN
LUSE_VDW = True
BPARAM = 11.95
CPARAM = 0.0093
ISYM = -1
```

```
       N       E                     dE             d eps       ncg     rms          rms(c)
DAV:   1    -0.595700286413E+04   -0.59570E+04   -0.49362E+04  5940   0.243E+02    0.937E+02
DAV:   2    -0.130929959338E+05   -0.71360E+04   -0.31545E+05  6645   0.614E+02    0.108E+03
DAV:   3    -0.254701338140E+04    0.10546E+05   -0.18698E+04  6240   0.355E+02    0.134E+03
DAV:   4    -0.246118479456E+04    0.85829E+02   -0.33169E+03  5250   0.138E+02    0.402E+02
DAV:   5    -0.950770607783E+03    0.15104E+04   -0.23630E+04  6540   0.208E+02    0.613E+02
DAV:   6    -0.684861771314E+03    0.26591E+03   -0.33687E+03  5430   0.114E+02    0.314E+02
DAV:   7    -0.722614268541E+03   -0.37752E+02   -0.86661E+02  4755   0.482E+01    0.284E+02
DAV:   8    -0.650870621229E+03    0.71744E+02   -0.32407E+03  5250   0.321E+01    0.259E+02
DAV:   9    -0.579088791524E+03    0.71782E+02   -0.15090E+03  5040   0.387E+01    0.217E+02
DAV:  10    -0.489807803297E+03    0.89281E+02   -0.19178E+02  4725   0.209E+01    0.217E+02
DAV:  11    -0.495909118101E+03   -0.61013E+01   -0.74392E+01  4800   0.101E+01    0.218E+02
DAV:  12    -0.493824141922E+03    0.20850E+01   -0.55068E+00  5070   0.411E+00    0.218E+02
DAV:  13    -0.494342742011E+03   -0.51860E+00   -0.50292E-01  4980   0.105E+00    0.219E+02
DAV:  14    -0.485968976625E+03    0.83738E+01   -0.28153E+00  4755   0.141E+00    0.215E+02
DAV:  15    -0.452102349830E+03    0.33867E+02   -0.58789E+01  5265   0.923E+00    0.206E+02
DAV:  16    -0.421278194889E+03    0.30824E+02   -0.30237E+01  4590   0.551E+00    0.188E+02
DAV:  17    -0.412066909643E+03    0.92113E+01   -0.31990E+00  4830   0.295E+00    0.182E+02
DAV:  18    -0.384122773099E+03    0.27944E+02   -0.14471E+01  4650   0.511E+00    0.157E+02
DAV:  19    -0.370914522070E+03    0.13208E+02   -0.12905E+01  5220   0.482E+00    0.133E+02
DAV:  20    -0.368394383524E+03    0.25201E+01   -0.40862E+00  4860   0.361E+00    0.121E+02
DAV:  21    -0.356850808106E+03    0.11544E+02   -0.57306E+01  4950   0.923E+00    0.696E+01
DAV:  22    -0.356668665448E+03    0.18214E+00   -0.67618E+00  4590   0.454E+00    0.709E+01
DAV:  23    -0.356330327610E+03    0.33834E+00   -0.18998E+00  4710   0.196E+00    0.758E+01
DAV:  24    -0.356688850124E+03   -0.35852E+00   -0.49111E+00  4410   0.324E+00    0.702E+01
DAV:  25    -0.359570565909E+03   -0.28817E+01   -0.13310E+01  4935   0.467E+00    0.618E+01
DAV:  26    -0.360788188313E+03   -0.12176E+01   -0.25105E+00  4560   0.305E+00    0.588E+01
DAV:  27    -0.359516131356E+03    0.12721E+01   -0.85075E-01  4425   0.195E+00    0.565E+01
DAV:  28    -0.367648794861E+03   -0.81327E+01   -0.13398E+01  4455   0.609E+00    0.593E+01
DAV:  29    -0.363676417856E+03    0.39724E+01   -0.26177E+00  4425   0.283E+00    0.566E+01
DAV:  30    -0.364264336810E+03   -0.58792E+00   -0.58303E-01  4605   0.171E+00    0.567E+01
DAV:  31    -0.357044336974E+03    0.72200E+01   -0.15532E+01  4245   0.632E+00    0.475E+01
DAV:  32    -0.359118798081E+03   -0.20745E+01   -0.41286E+00  4350   0.326E+00    0.523E+01
DAV:  33    -0.358275404333E+03    0.84339E+00   -0.34263E-01  4500   0.124E+00    0.508E+01
DAV:  34    -0.357080190619E+03    0.11952E+01   -0.43134E-01  4605   0.100E+00    0.484E+01
DAV:  35    -0.356152467623E+03    0.92772E+00   -0.35094E-01  4605   0.878E-01    0.467E+01
DAV:  36    -0.354261208156E+03    0.18913E+01   -0.10369E+00  4260   0.200E+00    0.436E+01
DAV:  37    -0.353829976543E+03    0.43123E+00   -0.52733E-01  4515   0.190E+00    0.433E+01
DAV:  38    -0.352897568351E+03    0.93241E+00   -0.84312E-01  4395   0.132E+00    0.406E+01
DAV:  39    -0.352764562108E+03    0.13301E+00   -0.86168E-02  4755   0.585E-01    0.404E+01
DAV:  40    -0.352710599281E+03    0.53963E-01   -0.11744E-02  4635   0.219E-01    0.402E+01
DAV:  41    -0.352819671010E+03   -0.10907E+00   -0.82360E-02  4560   0.563E-01    0.408E+01
DAV:  42    -0.352166370523E+03    0.65330E+00   -0.11447E+00  4395   0.208E+00    0.410E+01
DAV:  43    -0.352265587673E+03   -0.99217E-01   -0.16474E-01  4635   0.949E-01    0.415E+01
DAV:  44    -0.352317373038E+03   -0.51785E-01   -0.16460E-02  4365   0.382E-01    0.415E+01
DAV:  45    -0.352334306717E+03   -0.16934E-01   -0.14449E-02  4515   0.333E-01    0.419E+01
DAV:  46    -0.352648564576E+03   -0.31426E+00   -0.32412E-01  4365   0.177E+00    0.446E+01
DAV:  47    -0.353135833479E+03   -0.48727E+00   -0.24133E+00  4470   0.413E+00    0.492E+01
DAV:  48    -0.353269341952E+03   -0.13351E+00   -0.46641E-01  4665   0.127E+00    0.497E+01
DAV:  49    -0.352944066376E+03    0.32528E+00   -0.19546E-01  4560   0.934E-01    0.492E+01
DAV:  50    -0.353064850646E+03   -0.12078E+00   -0.33840E-01  4485   0.117E+00    0.503E+01
DAV:  51    -0.353545725558E+03   -0.48087E+00   -0.32324E-01  4350   0.139E+00    0.517E+01
DAV:  52    -0.354750079857E+03   -0.12044E+01   -0.75913E+00  4470   0.715E+00    0.464E+01
DAV:  53    -0.354090584720E+03    0.65950E+00   -0.10044E+00  4485   0.225E+00    0.460E+01
DAV:  54    -0.353808199451E+03    0.28239E+00   -0.82729E-01  4395   0.149E+00    0.451E+01
DAV:  55    -0.353122638036E+03    0.68556E+00   -0.32693E-01  4380   0.114E+00    0.433E+01
DAV:  56    -0.352647016157E+03    0.47562E+00   -0.24951E-01  4395   0.101E+00    0.420E+01
DAV:  57    -0.350039024057E+03    0.26080E+01   -0.22092E+01  4200   0.108E+01    0.282E+01
DAV:  58    -0.349816324051E+03    0.22270E+00   -0.35428E+00  4635   0.371E+00    0.269E+01
DAV:  59    -0.349541084572E+03    0.27524E+00   -0.77964E-01  4350   0.256E+00    0.265E+01
DAV:  60    -0.349255756677E+03    0.28533E+00   -0.19207E+00  4395   0.303E+00    0.260E+01
DAV:  61    -0.349293722186E+03   -0.37966E-01   -0.37629E-01  4395   0.131E+00    0.260E+01
DAV:  62    -0.349314441681E+03   -0.20719E-01   -0.52737E-01  4590   0.175E+00    0.266E+01
DAV:  63    -0.349350984730E+03   -0.36543E-01   -0.72327E-02  4500   0.594E-01    0.270E+01
DAV:  64    -0.349376305557E+03   -0.25321E-01   -0.10679E-02  4845   0.221E-01    0.271E+01
DAV:  65    -0.349401203642E+03   -0.24898E-01   -0.23402E-02  4410   0.315E-01    0.270E+01
DAV:  66    -0.349343137934E+03    0.58066E-01   -0.33583E-02  4560   0.460E-01    0.261E+01
DAV:  67    -0.349243143820E+03    0.99994E-01   -0.78804E-01  4260   0.181E+00    0.232E+01
DAV:  68    -0.349148887999E+03    0.94256E-01   -0.17363E-01  4215   0.967E-01    0.207E+01
DAV:  69    -0.349083194551E+03    0.65693E-01   -0.15526E-01  4530   0.837E-01    0.193E+01
DAV:  70    -0.349112647343E+03   -0.29453E-01   -0.12839E-01  4485   0.806E-01    0.192E+01
DAV:  71    -0.349082023821E+03    0.30624E-01   -0.60383E-02  4680   0.570E-01    0.191E+01
DAV:  72    -0.349101191774E+03   -0.19168E-01   -0.72950E-02  4545   0.538E-01    0.186E+01
DAV:  73    -0.349095906270E+03    0.52855E-02   -0.12045E-02  4605   0.283E-01    0.183E+01
DAV:  74    -0.349099066436E+03   -0.31602E-02   -0.65377E-03  4665   0.226E-01    0.179E+01
DAV:  75    -0.349028733714E+03    0.70333E-01   -0.69310E-02  4470   0.587E-01    0.164E+01
DAV:  76    -0.349035076333E+03   -0.63426E-02   -0.89324E-02  4320   0.695E-01    0.145E+01
DAV:  77    -0.348982637207E+03    0.52439E-01   -0.42628E-01  4515   0.120E+00    0.121E+01
DAV:  78    -0.348971580372E+03    0.11057E-01   -0.49607E-02  4605   0.642E-01    0.102E+01
DAV:  79    -0.348959095981E+03    0.12484E-01   -0.84880E-02  4710   0.675E-01    0.760E+00
DAV:  80    -0.348938604052E+03    0.20492E-01   -0.48846E-02  4350   0.634E-01    0.485E+00
DAV:  81    -0.348935261560E+03    0.33425E-02   -0.24191E-02  4800   0.483E-01    0.294E+00
DAV:  82    -0.348929503053E+03    0.57585E-02   -0.19254E-02  4155   0.306E-01    0.223E+00
DAV:  83    -0.348928410371E+03    0.10927E-02   -0.39735E-03  4875   0.186E-01    0.162E+00
DAV:  84    -0.348927692218E+03    0.71815E-03   -0.14778E-03  4680   0.146E-01    0.109E+00
DAV:  85    -0.348927395455E+03    0.29676E-03   -0.90654E-04  4785   0.114E-01    0.656E-01
DAV:  86    -0.348927341374E+03    0.54081E-04   -0.40246E-04  4530   0.722E-02    0.370E-01
DAV:  87    -0.348927261229E+03    0.80145E-04   -0.37500E-04  4305   0.692E-02    0.807E-02
DAV:  88    -0.348927275434E+03   -0.14205E-04   -0.14555E-04  4710   0.302E-02    0.835E-02
DAV:  89    -0.348927273517E+03    0.19169E-05   -0.13425E-05  4275   0.942E-03
   1 F= -.34892727E+03 E0= -.34880410E+03  d E =-.246355E+00
 E-fermi :   3.4998
```

With that density and the kinetic-energy density held, the levels were found again on a mesh of 14×8×2, where the electrons fill them to 3.5030 eV. That mesh gives:

| Gaussians' width (eV) | States per eV, spin and cell at the Fermi level |
| --- | --- |
| 0.05 | 11.2377 |
| 0.1 | 10.7969 |
| 0.15 | 10.6470 |
| 0.2 | 10.5485 |
| 0.3 | 10.3594 |

With Gaussians of 0.1 eV, from −1 to +1 eV about the Fermi level in steps of 0.05 eV, it is:

```
8.927 9.188 9.571 9.971 10.264 10.401 10.430 10.440 10.503 10.632 10.786 10.914 10.993 11.012 10.957 10.825 10.663 10.557 10.573 10.688 10.797 10.797 10.664 10.442 10.188 9.926 9.636 9.277 8.849 8.429 8.132 8.053 8.239 8.682 9.289 9.896 10.376 10.761 11.206 11.798 12.411
```

λ and the Sommerfeld coefficient take the density of states at 0.05 eV, 1.124 per eV and atom, the narrowest width that agrees within a tenth with the 1.158 of the carriers' calculation, which interpolates the bands and smears them as at 300 K. Their difference is taken as its error, which that choice keeps under a tenth.

### The main supercell, of 60 atoms

Its vectors are 8.49, 8.49 and 26.70 Å long. The potential's phonons, in THz, are:

```
0.66 0.77 0.83 1.10 1.12 1.40 1.40 1.45 1.52 1.64 1.64 1.64 1.71 1.72 1.77 1.77
1.84 1.84 1.86 1.91 1.91 1.99 1.99 2.08 2.08 2.09 2.09 2.14 2.23 2.23 2.24 2.28
2.30 2.30 2.32 2.32 2.45 2.45 2.45 2.45 2.45 2.51 2.52 2.52 2.55 2.57 2.60 2.62
2.67 2.67 2.69 2.72 2.72 2.72 2.76 2.76 2.85 2.85 2.85 2.87 2.87 2.89 2.91 2.97
2.97 3.03 3.03 3.14 3.14 3.16 3.16 3.21 3.27 3.27 3.28 3.28 3.28 3.34 3.34 3.38
3.38 3.38 3.44 3.44 3.45 3.45 3.45 3.52 3.54 3.54 3.58 3.58 3.59 3.59 3.62 3.62
3.66 3.66 3.70 3.74 3.74 3.75 3.75 3.80 3.80 3.81 3.84 3.85 3.85 3.90 3.90 3.90
3.96 3.96 3.97 3.99 4.07 4.07 4.11 4.11 4.11 4.17 4.20 4.20 4.25 4.28 4.28 4.40
4.40 4.43 4.43 4.59 4.59 4.61 4.64 4.69 4.75 4.75 4.87 4.87 5.03 5.62 5.93 5.93
6.13 6.13 6.14 6.17 6.17 6.50 6.51 6.52 6.52 6.59 6.66 6.74 6.79 6.83 6.86 6.86
6.92 6.92 6.92 6.98 6.99 6.99 7.19 7.19 7.22 7.22 7.26 7.36 7.36 7.38 7.38 7.42
7.42
```

| Group | Modes | From (THz) | To (THz) | Geometric mean (THz) | Share on Al | Share on Sr | Share on Y |
| --- | --- | --- | --- | --- | --- | --- | --- |
| 1 | 7 | 0.66 | 1.40 | 1.00 | 0.05 | 0.42 | 0.53 |
| 2 | 29 | 1.45 | 2.32 | 1.95 | 0.07 | 0.26 | 0.66 |
| 3 | 41 | 2.45 | 3.28 | 2.82 | 0.04 | 0.20 | 0.76 |
| 4 | 64 | 3.34 | 5.03 | 3.94 | 0.02 | 0.12 | 0.86 |
| 5 | 36 | 5.62 | 7.42 | 6.75 | 0.84 | 0.00 | 0.16 |

At rest, on a 3×3×1 mesh of 5 distinct wave vectors, VASP gave the lines below. Each batch of displaced runs had its own run at rest, so n and P can differ in their last digits from those shown.

```
       N       E                     dE             d eps       ncg     rms          rms(c)
DAV:   1     0.317555904718E+04    0.31756E+04   -0.25984E+05  3450   0.149E+03
DAV:   2    -0.706081362010E+03   -0.38816E+04   -0.37299E+04  3825   0.395E+02
DAV:   3    -0.116041268441E+04   -0.45433E+03   -0.43958E+03  5220   0.907E+01
DAV:   4    -0.123788363377E+04   -0.77471E+02   -0.76082E+02  5580   0.282E+01
DAV:   5    -0.124579331940E+04   -0.79097E+01   -0.78823E+01  5385   0.874E+00
DAV:   6    -0.124617967810E+04   -0.38636E+00   -0.38578E+00  5415   0.197E+00    0.150E+02
DAV:   7    -0.105563175720E+04    0.19055E+03   -0.15570E+02  5085   0.122E+01    0.154E+02
DAV:   8    -0.105626439690E+04   -0.63264E+00   -0.73382E+00  4365   0.303E+00    0.156E+02
DAV:   9    -0.106397946726E+04   -0.77151E+01   -0.11260E+01  4170   0.414E+00    0.172E+02
DAV:  10    -0.105055784267E+04    0.13422E+02   -0.15132E+02  4005   0.172E+01    0.579E+01
DAV:  11    -0.105238077347E+04   -0.18229E+01   -0.42792E+01  4620   0.729E+00    0.408E+01
DAV:  12    -0.105310724907E+04   -0.72648E+00   -0.32195E+00  4710   0.205E+00    0.442E+01
DAV:  13    -0.105131779015E+04    0.17895E+01   -0.59814E-01  4500   0.104E+00    0.403E+01
DAV:  14    -0.104781960847E+04    0.34982E+01   -0.65221E+00  4245   0.296E+00    0.328E+01
DAV:  15    -0.104762351059E+04    0.19610E+00   -0.25690E+00  4680   0.182E+00    0.339E+01
DAV:  16    -0.104719124463E+04    0.43227E+00   -0.14023E+00  4410   0.150E+00    0.305E+01
DAV:  17    -0.104723464848E+04   -0.43404E-01   -0.70860E-01  4485   0.118E+00    0.297E+01
DAV:  18    -0.104708305831E+04    0.15159E+00   -0.28029E-01  4245   0.772E-01    0.266E+01
DAV:  19    -0.104695182781E+04    0.13123E+00   -0.15327E-01  4185   0.573E-01    0.233E+01
DAV:  20    -0.104692998983E+04    0.21838E-01   -0.47270E-02  4710   0.273E-01    0.218E+01
DAV:  21    -0.104692282305E+04    0.71668E-02   -0.71914E-03  5085   0.127E-01    0.212E+01
DAV:  22    -0.104684061924E+04    0.82204E-01   -0.14218E-01  3945   0.575E-01    0.152E+01
DAV:  23    -0.104683228156E+04    0.83377E-02   -0.26652E-02  4740   0.226E-01    0.138E+01
DAV:  24    -0.104682842589E+04    0.38557E-02   -0.28962E-03  4680   0.834E-02    0.134E+01
DAV:  25    -0.104680299253E+04    0.25433E-01   -0.38219E-02  3915   0.346E-01    0.938E+00
DAV:  26    -0.104679055491E+04    0.12438E-01   -0.37385E-02  4665   0.322E-01    0.623E+00
DAV:  27    -0.104679201531E+04   -0.14604E-02   -0.38098E-03  4695   0.869E-02    0.617E+00
DAV:  28    -0.104679404696E+04   -0.20316E-02   -0.52818E-04  4350   0.355E-02    0.648E+00
DAV:  29    -0.104679161580E+04    0.24312E-02   -0.29837E-03  3975   0.945E-02    0.539E+00
DAV:  30    -0.104679217665E+04   -0.56085E-03   -0.10659E-02  4395   0.234E-01    0.397E+00
DAV:  31    -0.104679406377E+04   -0.18871E-02   -0.52843E-03  4770   0.141E-01    0.398E+00
DAV:  32    -0.104679475976E+04   -0.69599E-03   -0.67138E-04  4710   0.397E-02    0.403E+00
DAV:  33    -0.104679461461E+04    0.14514E-03   -0.57223E-05  3420   0.108E-02    0.405E+00
DAV:  34    -0.104679040933E+04    0.42053E-02   -0.46929E-03  4365   0.157E-01    0.359E+00
DAV:  35    -0.104678846878E+04    0.19406E-02   -0.11858E-02  4560   0.219E-01    0.325E+00
DAV:  36    -0.104678912549E+04   -0.65671E-03   -0.23121E-03  3885   0.879E-02    0.298E+00
DAV:  37    -0.104678763257E+04    0.14929E-02   -0.25598E-03  4110   0.924E-02    0.224E+00
DAV:  38    -0.104678755262E+04    0.79945E-04   -0.34274E-03  4500   0.114E-01    0.150E+00
DAV:  39    -0.104678754512E+04    0.75001E-05   -0.99527E-04  4725   0.532E-02    0.110E+00
DAV:  40    -0.104678742969E+04    0.11544E-03   -0.17234E-04  4425   0.290E-02    0.978E-01
DAV:  41    -0.104678731405E+04    0.11564E-03   -0.35795E-04  4185   0.430E-02    0.735E-01
DAV:  42    -0.104678729836E+04    0.15691E-04   -0.21620E-04  4605   0.302E-02    0.487E-01
DAV:  43    -0.104678729467E+04    0.36934E-05   -0.93912E-05  3525   0.206E-02
   1 F= -.10467873E+04 E0= -.10463999E+04  d E =-.774790E+00
 E-fermi :   3.5030
```

The root mean square force is 0.020 eV/Å. The levels within 0.45 eV of the Fermi level, measured from it, are:

```
Γ: −0.375 −0.375 −0.367 −0.332 −0.297 −0.297 −0.285 −0.256 −0.182 −0.182 −0.118 −0.118 −0.056 −0.016 −0.016 −0.011 −0.006 −0.006 0.033 0.063 0.110 0.110 0.175 0.175 0.188 0.277 0.277 0.319
(0, 0.333, 0): −0.428 −0.411 −0.402 −0.353 −0.327 −0.266 −0.262 −0.236 −0.206 −0.175 −0.115 −0.110 −0.052 −0.043 0.005 0.048 0.052 0.066 0.129 0.135 0.136 0.256 0.256 0.278 0.299 0.316 0.347 0.368 0.386
(0.333, −0.333, 0): −0.389 −0.389 −0.363 −0.363 −0.328 −0.229 −0.229 −0.158 −0.119 −0.119 −0.065 −0.065 −0.040 0.008 0.008 0.032 0.032 0.045 0.133 0.144 0.144 0.284 0.284 0.338 0.338 0.342 0.436 0.441 0.441
(0.333, 0, 0): −0.428 −0.411 −0.402 −0.353 −0.327 −0.266 −0.262 −0.236 −0.206 −0.175 −0.115 −0.110 −0.052 −0.043 0.005 0.048 0.052 0.066 0.129 0.135 0.136 0.256 0.256 0.278 0.299 0.316 0.347 0.368 0.386
(0.333, 0.333, 0): −0.404 −0.328 −0.324 −0.324 −0.260 −0.211 −0.207 −0.192 −0.168 −0.139 −0.118 −0.067 −0.008 0.020 0.023 0.082 0.123 0.143 0.169 0.207 0.235 0.263 0.266 0.345 0.427
```

With Gaussians of 0.15 eV this mesh has n = 33.2430 states per eV and spin, and its pairs of different states have the weight P = 1046.6579 per eV².

As an example of the elements, these are the sizes in meV of pattern 1's ΔH among the levels nearest the Fermi level at Γ, which lie at −0.016, −0.016, −0.011, −0.006, −0.006 and 0.033 eV:

```
Group 1
   0.21    0.55    0.39    0.15    0.45    1.31
   0.55    0.87    0.42    0.85    0.94    1.48
   0.39    0.42    1.68    0.32    0.55    2.85
   0.15    0.85    0.32    1.68    1.51    0.18
   0.45    0.94    0.55    1.51    2.12    0.34
   1.31    1.48    2.85    0.18    0.34    4.76
Group 2
   1.97    0.59    1.40    1.85    2.05    1.17
   0.59    0.69    1.90    1.41    0.65    2.75
   1.40    1.90    0.46    2.95    1.67    3.58
   1.85    1.41    2.95    2.09    3.30    3.09
   2.05    0.65    1.67    3.30    2.11    2.05
   1.17    2.75    3.58    3.09    2.05    4.31
Group 3
   3.73    0.85    1.77    0.01    3.55    0.96
   0.85    2.76    3.20    2.04    2.77    0.14
   1.77    3.20    3.70    2.87    2.05    0.28
   0.01    2.04    2.87    0.28    0.37    1.40
   3.55    2.77    2.05    0.37    0.03    2.60
   0.96    0.14    0.28    1.40    2.60    3.03
Group 4
   3.17    2.15    0.66    0.31    1.01    0.01
   2.15    0.42    0.94    1.32    0.36    3.23
   0.66    0.94    1.20    1.00    2.38    6.06
   0.31    1.32    1.00    0.07    1.65    2.25
   1.01    0.36    2.38    1.65   10.32    2.44
   0.01    3.23    6.06    2.25    2.44    3.90
Group 5
   1.26    0.47    0.30    0.18    0.20    0.22
   0.47    0.72    1.63    0.09    0.24    0.03
   0.30    1.63    0.32    1.89    0.49    1.07
   0.18    0.09    1.89    1.66    1.05    0.42
   0.20    0.24    0.49    1.05    3.07    0.11
   0.22    0.03    1.07    0.42    0.11    1.22
```

Pattern 1. VASP's last line for each group, forward and then reversed:

```
   1 F= -.10467835E+04 E0= -.10463957E+04  d E =-.775665E+00
   1 F= -.10467806E+04 E0= -.10463941E+04  d E =-.773045E+00
   1 F= -.10467736E+04 E0= -.10463864E+04  d E =-.774516E+00
   1 F= -.10467764E+04 E0= -.10463899E+04  d E =-.772804E+00
   1 F= -.10467598E+04 E0= -.10463740E+04  d E =-.771535E+00
   1 F= -.10467574E+04 E0= -.10463689E+04  d E =-.776936E+00
   1 F= -.10467481E+04 E0= -.10463611E+04  d E =-.774048E+00
   1 F= -.10467516E+04 E0= -.10463645E+04  d E =-.774128E+00
   1 F= -.10467619E+04 E0= -.10463747E+04  d E =-.774351E+00
   1 F= -.10467593E+04 E0= -.10463721E+04  d E =-.774493E+00
```

| Group | A² (meV) | DFT's work (meV) | S (meV²/eV²) | D (meV²) | Mean square (meV²) | Its λ |
| --- | --- | --- | --- | --- | --- | --- |
| 1 | 1.2368 | 10.63 | 1591.199 | 5.022 | 1.705 | 0.0358 |
| 2 | 0.9249 | 24.09 | 5234.534 | 3.897 | 4.943 | 0.2039 |
| 3 | 1.4335 | 56.83 | 4984.008 | 3.496 | 4.697 | 0.1143 |
| 4 | 1.1621 | 74.83 | 4373.308 | 5.482 | 4.252 | 0.1233 |
| 5 | 1.3970 | 53.46 | 1492.301 | 1.630 | 1.438 | 0.0331 |

Pattern 2. VASP's last line for each group, forward and then reversed:

```
   1 F= -.10467866E+04 E0= -.10463994E+04  d E =-.774288E+00
   1 F= -.10467830E+04 E0= -.10463957E+04  d E =-.774506E+00
   1 F= -.10467705E+04 E0= -.10463845E+04  d E =-.771988E+00
   1 F= -.10467725E+04 E0= -.10463847E+04  d E =-.775578E+00
   1 F= -.10467415E+04 E0= -.10463537E+04  d E =-.775650E+00
   1 F= -.10467448E+04 E0= -.10463588E+04  d E =-.771931E+00
   1 F= -.10467299E+04 E0= -.10463423E+04  d E =-.775262E+00
   1 F= -.10467398E+04 E0= -.10463537E+04  d E =-.772044E+00
   1 F= -.10467605E+04 E0= -.10463735E+04  d E =-.773971E+00
   1 F= -.10467579E+04 E0= -.10463704E+04  d E =-.774862E+00
```

| Group | A² (meV) | DFT's work (meV) | S (meV²/eV²) | D (meV²) | Mean square (meV²) | Its λ |
| --- | --- | --- | --- | --- | --- | --- |
| 1 | 0.4752 | 4.89 | 509.715 | 0.851 | 0.507 | 0.0277 |
| 2 | 1.3169 | 31.59 | 6872.553 | 8.690 | 6.684 | 0.1936 |
| 3 | 2.2988 | 88.80 | 8277.995 | 10.656 | 8.060 | 0.1223 |
| 4 | 1.6358 | 106.12 | 6365.123 | 11.048 | 6.349 | 0.1308 |
| 5 | 1.5048 | 56.32 | 1593.681 | 1.574 | 1.525 | 0.0326 |

Pattern 3. VASP's last line for each group, forward and then reversed:

```
   1 F= -.10467859E+04 E0= -.10463980E+04  d E =-.775854E+00
   1 F= -.10467830E+04 E0= -.10463965E+04  d E =-.772943E+00
   1 F= -.10467688E+04 E0= -.10463817E+04  d E =-.774138E+00
   1 F= -.10467713E+04 E0= -.10463844E+04  d E =-.773876E+00
   1 F= -.10467576E+04 E0= -.10463701E+04  d E =-.774934E+00
   1 F= -.10467614E+04 E0= -.10463746E+04  d E =-.773636E+00
   1 F= -.10467226E+04 E0= -.10463350E+04  d E =-.775338E+00
   1 F= -.10467269E+04 E0= -.10463407E+04  d E =-.772247E+00
   1 F= -.10467616E+04 E0= -.10463753E+04  d E =-.772605E+00
   1 F= -.10467604E+04 E0= -.10463721E+04  d E =-.776462E+00
```

| Group | A² (meV) | DFT's work (meV) | S (meV²/eV²) | D (meV²) | Mean square (meV²) | Its λ |
| --- | --- | --- | --- | --- | --- | --- |
| 1 | 0.7418 | 6.22 | 1125.080 | 3.461 | 1.202 | 0.0421 |
| 2 | 1.2854 | 34.51 | 5789.565 | 6.480 | 5.586 | 0.1658 |
| 3 | 1.3719 | 55.67 | 4004.616 | 6.326 | 3.963 | 0.1008 |
| 4 | 1.9899 | 125.14 | 7674.568 | 9.014 | 7.426 | 0.1257 |
| 5 | 1.3982 | 52.57 | 1576.485 | 1.988 | 1.533 | 0.0352 |

Here N = 3 × 11.2377 = 33.7132 per eV, which is kept at every width. Averaged over the patterns:

| Group | r | Frequency times √r (THz) | λ at 0.05 eV | λ at 0.1 eV | λ at 0.15 eV | λ at 0.2 eV | λ at 0.3 eV |
| --- | --- | --- | --- | --- | --- | --- | --- |
| 1 | 1.298 | 1.14 | 0.0327 | 0.0347 | 0.0352 | 0.0354 | 0.0356 |
| 2 | 0.884 | 1.83 | 0.2090 | 0.1941 | 0.1878 | 0.1837 | 0.1802 |
| 3 | 0.966 | 2.77 | 0.1123 | 0.1130 | 0.1125 | 0.1119 | 0.1108 |
| 4 | 1.001 | 3.94 | 0.1321 | 0.1265 | 0.1266 | 0.1267 | 0.1257 |
| 5 | 1.049 | 6.92 | 0.0296 | 0.0322 | 0.0336 | 0.0345 | 0.0360 |
| Sum |  |  | 0.5157 | 0.5005 | 0.4956 | 0.4922 | 0.4883 |

### The small supercell, of 20 atoms

Its vectors are 3.77, 6.60 and 26.70 Å long. The potential's phonons, in THz, are:

```
0.65 0.81 0.83 1.10 1.14 1.45 1.53 1.64 1.72 1.72 1.87 2.14 2.25 2.28 2.45 2.51
2.55 2.57 2.60 2.61 2.68 2.72 2.82 2.89 2.91 3.17 3.27 3.39 3.45 3.53 3.62 3.62
3.70 3.81 3.84 3.90 3.97 3.99 4.11 4.17 4.24 4.61 4.65 4.72 5.03 5.62 6.14 6.50
6.52 6.59 6.66 6.74 6.79 6.83 6.92 6.98 7.25
```

| Group | Modes | From (THz) | To (THz) | Geometric mean (THz) | Share on Al | Share on Sr | Share on Y |
| --- | --- | --- | --- | --- | --- | --- | --- |
| 1 | 5 | 0.65 | 1.14 | 0.89 | 0.06 | 0.27 | 0.67 |
| 2 | 6 | 1.45 | 1.87 | 1.65 | 0.05 | 0.49 | 0.47 |
| 3 | 15 | 2.14 | 3.17 | 2.60 | 0.04 | 0.15 | 0.81 |
| 4 | 18 | 3.27 | 4.72 | 3.90 | 0.03 | 0.11 | 0.86 |
| 5 | 13 | 5.03 | 7.25 | 6.48 | 0.77 | 0.00 | 0.22 |

At rest, on a 7×4×1 mesh of 14 distinct wave vectors, VASP gave the lines below. Each batch of displaced runs had its own run at rest, so n and P can differ in their last digits from those shown.

```
       N       E                     dE             d eps       ncg     rms          rms(c)
DAV:   1    -0.595679455210E+04   -0.59568E+04   -0.49361E+04  5940   0.243E+02    0.937E+02
DAV:   2    -0.130940578307E+05   -0.71373E+04   -0.31543E+05  6645   0.615E+02    0.107E+03
DAV:   3    -0.253659783316E+04    0.10557E+05   -0.18738E+04  6360   0.355E+02    0.135E+03
DAV:   4    -0.248716892936E+04    0.49429E+02   -0.33477E+03  5340   0.139E+02    0.402E+02
DAV:   5    -0.965654761710E+03    0.15215E+04   -0.23759E+04  6510   0.206E+02    0.606E+02
DAV:   6    -0.713755892289E+03    0.25190E+03   -0.32195E+03  5355   0.113E+02    0.326E+02
DAV:   7    -0.756620449151E+03   -0.42865E+02   -0.92639E+02  4755   0.492E+01    0.289E+02
DAV:   8    -0.654320337493E+03    0.10230E+03   -0.33162E+03  5280   0.325E+01    0.264E+02
DAV:   9    -0.573221821468E+03    0.81099E+02   -0.15919E+03  5025   0.379E+01    0.218E+02
DAV:  10    -0.481550027443E+03    0.91672E+02   -0.20779E+02  4830   0.220E+01    0.217E+02
DAV:  11    -0.500160310265E+03   -0.18610E+02   -0.10106E+02  4890   0.130E+01    0.214E+02
DAV:  12    -0.492537680067E+03    0.76226E+01   -0.11147E+01  4860   0.557E+00    0.216E+02
DAV:  13    -0.490634473749E+03    0.19032E+01   -0.12879E+00  5025   0.161E+00    0.216E+02
DAV:  14    -0.467596669468E+03    0.23038E+02   -0.88564E+00  4365   0.309E+00    0.209E+02
DAV:  15    -0.423517047770E+03    0.44080E+02   -0.31871E+01  4380   0.703E+00    0.184E+02
DAV:  16    -0.401462863116E+03    0.22054E+02   -0.66061E+01  5025   0.902E+00    0.169E+02
DAV:  17    -0.380938502348E+03    0.20524E+02   -0.32045E+01  4950   0.662E+00    0.148E+02
DAV:  18    -0.361438750148E+03    0.19500E+02   -0.30598E+01  4995   0.659E+00    0.114E+02
DAV:  19    -0.367470234736E+03   -0.60315E+01   -0.87824E+00  4575   0.379E+00    0.119E+02
DAV:  20    -0.357508212771E+03    0.99620E+01   -0.59714E+01  4980   0.858E+00    0.674E+01
DAV:  21    -0.357149562432E+03    0.35865E+00   -0.94518E+00  4740   0.490E+00    0.669E+01
DAV:  22    -0.358226386205E+03   -0.10768E+01   -0.75211E-01  4755   0.131E+00    0.666E+01
DAV:  23    -0.356047912376E+03    0.21785E+01   -0.12716E+00  3960   0.267E+00    0.588E+01
DAV:  24    -0.361896704764E+03   -0.58488E+01   -0.28086E+01  4740   0.104E+01    0.593E+01
DAV:  25    -0.359137695343E+03    0.27590E+01   -0.33045E+00  4395   0.386E+00    0.587E+01
DAV:  26    -0.360164064927E+03   -0.10264E+01   -0.78982E-01  4155   0.163E+00    0.586E+01
DAV:  27    -0.367459785537E+03   -0.72957E+01   -0.59790E+00  4380   0.323E+00    0.660E+01
DAV:  28    -0.368260228398E+03   -0.80044E+00   -0.87017E-01  4350   0.180E+00    0.660E+01
DAV:  29    -0.368582132645E+03   -0.32190E+00   -0.88075E-02  4605   0.620E-01    0.670E+01
DAV:  30    -0.369590306461E+03   -0.10082E+01   -0.17182E+00  4410   0.225E+00    0.647E+01
DAV:  31    -0.366362785693E+03    0.32275E+01   -0.18914E+00  4455   0.216E+00    0.614E+01
DAV:  32    -0.364647108602E+03    0.17157E+01   -0.11237E+00  4725   0.154E+00    0.587E+01
DAV:  33    -0.361941343766E+03    0.27058E+01   -0.85420E-01  4845   0.133E+00    0.556E+01
DAV:  34    -0.357151156941E+03    0.47902E+01   -0.46519E+00  4755   0.289E+00    0.498E+01
DAV:  35    -0.358243921186E+03   -0.10928E+01   -0.45228E-01  4380   0.135E+00    0.503E+01
DAV:  36    -0.358160025244E+03    0.83896E-01   -0.38634E-02  4605   0.445E-01    0.499E+01
DAV:  37    -0.355086058054E+03    0.30740E+01   -0.17350E+00  4350   0.168E+00    0.445E+01
DAV:  38    -0.351693439868E+03    0.33926E+01   -0.41852E+00  4800   0.308E+00    0.370E+01
DAV:  39    -0.351989960496E+03   -0.29652E+00   -0.37059E-01  4515   0.142E+00    0.378E+01
DAV:  40    -0.351940593089E+03    0.49367E-01   -0.22458E-02  4620   0.347E-01    0.378E+01
DAV:  41    -0.351785074169E+03    0.15552E+00   -0.33372E-02  4725   0.323E-01    0.377E+01
DAV:  42    -0.351801114355E+03   -0.16040E-01   -0.16006E-02  4470   0.318E-01    0.374E+01
DAV:  43    -0.350363227617E+03    0.14379E+01   -0.15212E+00  4410   0.195E+00    0.311E+01
DAV:  44    -0.349678687818E+03    0.68454E+00   -0.95578E-01  4515   0.173E+00    0.273E+01
DAV:  45    -0.349706974719E+03   -0.28287E-01   -0.92269E-02  4260   0.752E-01    0.275E+01
DAV:  46    -0.349624728177E+03    0.82247E-01   -0.26960E-02  4725   0.277E-01    0.269E+01
DAV:  47    -0.353522176020E+03   -0.38974E+01   -0.16405E+01  4650   0.848E+00    0.529E+01
DAV:  48    -0.353100909694E+03    0.42127E+00   -0.16961E+00  4530   0.270E+00    0.525E+01
DAV:  49    -0.352968774446E+03    0.13214E+00   -0.58696E-02  5175   0.492E-01    0.518E+01
DAV:  50    -0.352428654655E+03    0.54012E+00   -0.14991E-01  4080   0.930E-01    0.489E+01
DAV:  51    -0.351887879114E+03    0.54078E+00   -0.36402E-01  4590   0.131E+00    0.452E+01
DAV:  52    -0.350205261982E+03    0.16826E+01   -0.89379E+00  4380   0.650E+00    0.277E+01
DAV:  53    -0.349969947158E+03    0.23531E+00   -0.17678E+00  4605   0.267E+00    0.263E+01
DAV:  54    -0.350046641539E+03   -0.76694E-01   -0.18562E-01  4560   0.103E+00    0.274E+01
DAV:  55    -0.349864587780E+03    0.18205E+00   -0.19622E-01  4080   0.110E+00    0.266E+01
DAV:  56    -0.349906852817E+03   -0.42265E-01   -0.20993E-01  4425   0.106E+00    0.258E+01
DAV:  57    -0.349638834784E+03    0.26802E+00   -0.61401E+00  4365   0.486E+00    0.213E+01
DAV:  58    -0.349652894997E+03   -0.14060E-01   -0.98336E-01  4290   0.214E+00    0.211E+01
DAV:  59    -0.349639858347E+03    0.13037E-01   -0.41783E-01  4890   0.154E+00    0.207E+01
DAV:  60    -0.349477627403E+03    0.16223E+00   -0.32178E-01  4380   0.124E+00    0.181E+01
DAV:  61    -0.349480160708E+03   -0.25333E-02   -0.56660E-01  4680   0.165E+00    0.183E+01
DAV:  62    -0.349689152533E+03   -0.20899E+00   -0.81464E-01  4170   0.195E+00    0.193E+01
DAV:  63    -0.349563451023E+03    0.12570E+00   -0.16658E-01  4290   0.867E-01    0.176E+01
DAV:  64    -0.349351063844E+03    0.21239E+00   -0.19853E-01  4320   0.105E+00    0.152E+01
DAV:  65    -0.349150132437E+03    0.20093E+00   -0.24593E-01  4740   0.124E+00    0.133E+01
DAV:  66    -0.349122674937E+03    0.27457E-01   -0.11385E-01  4620   0.871E-01    0.128E+01
DAV:  67    -0.349211933036E+03   -0.89258E-01   -0.12031E-01  4365   0.781E-01    0.138E+01
DAV:  68    -0.349196968015E+03    0.14965E-01   -0.18501E-02  4200   0.323E-01    0.136E+01
DAV:  69    -0.349193105535E+03    0.38625E-02   -0.27636E-02  4605   0.392E-01    0.131E+01
DAV:  70    -0.349103989407E+03    0.89116E-01   -0.14491E-01  4485   0.984E-01    0.118E+01
DAV:  71    -0.349076160162E+03    0.27829E-01   -0.12611E-01  4650   0.100E+00    0.118E+01
DAV:  72    -0.349185646518E+03   -0.10949E+00   -0.83970E-01  4530   0.222E+00    0.138E+01
DAV:  73    -0.349230257785E+03   -0.44611E-01   -0.12923E-01  4725   0.869E-01    0.145E+01
DAV:  74    -0.349289705025E+03   -0.59447E-01   -0.38169E-02  4155   0.498E-01    0.156E+01
DAV:  75    -0.349323777467E+03   -0.34072E-01   -0.14162E-02  5160   0.257E-01    0.160E+01
DAV:  76    -0.349338340827E+03   -0.14563E-01   -0.56425E-03  4395   0.147E-01    0.160E+01
DAV:  77    -0.349047888116E+03    0.29045E+00   -0.73726E-01  4125   0.231E+00    0.102E+01
DAV:  78    -0.348991923453E+03    0.55965E-01   -0.27816E-01  4560   0.112E+00    0.805E+00
DAV:  79    -0.348960692313E+03    0.31231E-01   -0.61162E-02  4590   0.684E-01    0.593E+00
DAV:  80    -0.348939732902E+03    0.20959E-01   -0.75923E-02  4560   0.630E-01    0.438E+00
DAV:  81    -0.348932346298E+03    0.73866E-02   -0.49019E-02  4665   0.504E-01    0.252E+00
DAV:  82    -0.348929211377E+03    0.31349E-02   -0.16182E-02  4515   0.283E-01    0.172E+00
DAV:  83    -0.348929780872E+03   -0.56950E-03   -0.37607E-03  4980   0.142E-01    0.149E+00
DAV:  84    -0.348929797951E+03   -0.17079E-04   -0.82696E-04  4785   0.733E-02    0.129E+00
DAV:  85    -0.348928376293E+03    0.14217E-02   -0.21589E-03  4425   0.107E-01    0.911E-01
DAV:  86    -0.348927819500E+03    0.55679E-03   -0.10563E-03  4695   0.964E-02    0.676E-01
DAV:  87    -0.348927443235E+03    0.37627E-03   -0.10420E-03  4545   0.928E-02    0.392E-01
DAV:  88    -0.348927350039E+03    0.93196E-04   -0.29458E-04  4875   0.468E-02    0.296E-01
DAV:  89    -0.348927318844E+03    0.31194E-04   -0.67496E-05  4890   0.257E-02    0.221E-01
DAV:  90    -0.348927301680E+03    0.17165E-04   -0.29515E-05  4815   0.177E-02    0.175E-01
DAV:  91    -0.348927286233E+03    0.15447E-04   -0.19499E-05  4200   0.137E-02    0.130E-01
DAV:  92    -0.348927266902E+03    0.19331E-04   -0.11310E-04  4440   0.316E-02    0.366E-02
DAV:  93    -0.348927266694E+03    0.20736E-06   -0.21473E-05  4530   0.112E-02    0.252E-02
DAV:  94    -0.348927265406E+03    0.12885E-05   -0.31292E-06  2325   0.445E-03
   1 F= -.34892727E+03 E0= -.34880408E+03  d E =-.246374E+00
 E-fermi :   3.4999
```

The root mean square force is 0.016 eV/Å. The levels within 0.45 eV of the Fermi level, measured from it, are:

```
(0, 0.125, 0): −0.341 −0.294 −0.223 −0.156 −0.062 0.077 0.186 0.271 0.373 0.444
(0, 0.375, 0): −0.302 −0.153 −0.063 0.033 0.117 0.337
(0.143, −0.375, 0): −0.387 −0.295 −0.212 −0.139 −0.078 0.109 0.144 0.235 0.337
(0.143, −0.125, 0): −0.400 −0.327 −0.274 −0.193 −0.115 −0.078 −0.037 0.053 0.160 0.263 0.308 0.443
(0.143, 0.125, 0): −0.401 −0.314 −0.289 −0.153 −0.091 −0.040 0.019 0.175 0.218 0.287 0.427
(0.143, 0.375, 0): −0.380 −0.335 −0.258 −0.195 −0.074 0.139 0.193 0.356
(0.286, −0.375, 0): −0.426 −0.387 −0.333 −0.167 −0.104 0.002 0.053 0.113 0.241 0.313
(0.286, −0.125, 0): −0.363 −0.318 −0.291 −0.212 −0.174 −0.104 −0.021 0.068 0.161 0.196 0.441
(0.286, 0.125, 0): −0.440 −0.394 −0.317 −0.179 −0.092 −0.023 0.042 0.097 0.222 0.303
(0.286, 0.375, 0): −0.445 −0.441 −0.329 −0.243 −0.201 −0.122 −0.055 0.038 0.126 0.175 0.363
(0.429, −0.375, 0): −0.429 −0.321 −0.176 −0.026 0.026 0.153 0.274 0.352 0.410
(0.429, −0.125, 0): −0.414 −0.299 −0.156 −0.009 0.032 0.145 0.272 0.357 0.418
(0.429, 0.125, 0): −0.386 −0.193 −0.073 0.054 0.122 0.228 0.305 0.388
(0.429, 0.375, 0): −0.394 −0.213 −0.044 0.049 0.094 0.188 0.286 0.394
```

With Gaussians of 0.15 eV this mesh has n = 10.8181 states per eV and spin, and its pairs of different states have the weight P = 99.6788 per eV².

As an example of the elements, these are the sizes in meV of pattern 1's ΔH among the levels nearest the Fermi level at (0.143, −0.125, 0), which lie at −0.193, −0.115, −0.078, −0.037, 0.053 and 0.160 eV:

```
Group 1
   0.67    1.08    3.19    2.12    0.49    1.45
   1.08    1.89    1.10    0.84    1.46    2.09
   3.19    1.10    4.54    1.29    1.71    3.21
   2.12    0.84    1.29    1.80    0.94    1.69
   0.49    1.46    1.71    0.94    1.45    2.49
   1.45    2.09    3.21    1.69    2.49    1.81
Group 2
   0.27    1.80    2.37    3.76    3.55    1.63
   1.80    1.02    2.58    0.47    4.58    0.58
   2.37    2.58    0.58    2.62    2.19    0.94
   3.76    0.47    2.62    0.71    2.05    0.42
   3.55    4.58    2.19    2.05    0.67    1.07
   1.63    0.58    0.94    0.42    1.07    0.56
Group 3
   1.76    2.70    1.98    2.14    4.19    3.54
   2.70    1.56    5.91    3.28    1.31    4.90
   1.98    5.91    6.81    2.32    5.06    4.20
   2.14    3.28    2.32    0.96    3.31    2.52
   4.19    1.31    5.06    3.31    1.17    1.20
   3.54    4.90    4.20    2.52    1.20    0.98
Group 4
   0.01    2.81    4.00    3.06    3.74    1.03
   2.81    1.16    2.78    6.30    5.68    7.56
   4.00    2.78    4.66    0.80    4.85    2.79
   3.06    6.30    0.80   14.78    3.35    1.12
   3.74    5.68    4.85    3.35    8.01    2.09
   1.03    7.56    2.79    1.12    2.09    5.86
Group 5
   2.66    2.19    0.88    2.47    3.54    2.76
   2.19    1.36    0.70    4.74    1.71    1.46
   0.88    0.70    4.70    3.17    2.35    3.11
   2.47    4.74    3.17    0.43    5.44    1.64
   3.54    1.71    2.35    5.44    1.11    1.78
   2.76    1.46    3.11    1.64    1.78    0.46
```

Pattern 1. VASP's last line for each group, forward and then reversed:

```
   1 F= -.34892610E+03 E0= -.34880277E+03  d E =-.246661E+00
   1 F= -.34892397E+03 E0= -.34880083E+03  d E =-.246292E+00
   1 F= -.34892449E+03 E0= -.34880143E+03  d E =-.246118E+00
   1 F= -.34892516E+03 E0= -.34880184E+03  d E =-.246635E+00
   1 F= -.34891978E+03 E0= -.34879665E+03  d E =-.246262E+00
   1 F= -.34892106E+03 E0= -.34879776E+03  d E =-.246594E+00
   1 F= -.34890411E+03 E0= -.34878238E+03  d E =-.243476E+00
   1 F= -.34890656E+03 E0= -.34878187E+03  d E =-.249379E+00
   1 F= -.34891066E+03 E0= -.34878684E+03  d E =-.247636E+00
   1 F= -.34890990E+03 E0= -.34878732E+03  d E =-.245164E+00
```

| Group | A² (meV) | DFT's work (meV) | S (meV²/eV²) | D (meV²) | Mean square (meV²) | Its λ |
| --- | --- | --- | --- | --- | --- | --- |
| 1 | 0.5942 | 3.70 | 368.216 | 4.051 | 3.747 | 0.0613 |
| 2 | 0.9513 | 4.87 | 646.180 | 5.016 | 6.265 | 0.0800 |
| 3 | 0.9183 | 13.73 | 984.884 | 11.876 | 10.173 | 0.1309 |
| 4 | 2.3752 | 43.83 | 1953.085 | 31.750 | 21.388 | 0.1002 |
| 5 | 2.5731 | 34.01 | 931.187 | 8.074 | 9.155 | 0.0390 |

Pattern 2. VASP's last line for each group, forward and then reversed:

```
   1 F= -.34892615E+03 E0= -.34880297E+03  d E =-.246365E+00
   1 F= -.34892445E+03 E0= -.34880124E+03  d E =-.246407E+00
   1 F= -.34892569E+03 E0= -.34880211E+03  d E =-.247169E+00
   1 F= -.34892468E+03 E0= -.34880188E+03  d E =-.245601E+00
   1 F= -.34891868E+03 E0= -.34879529E+03  d E =-.246778E+00
   1 F= -.34891677E+03 E0= -.34879386E+03  d E =-.245824E+00
   1 F= -.34890541E+03 E0= -.34878207E+03  d E =-.246671E+00
   1 F= -.34890339E+03 E0= -.34878051E+03  d E =-.245743E+00
   1 F= -.34891624E+03 E0= -.34879375E+03  d E =-.244981E+00
   1 F= -.34891512E+03 E0= -.34879128E+03  d E =-.247684E+00
```

| Group | A² (meV) | DFT's work (meV) | S (meV²/eV²) | D (meV²) | Mean square (meV²) | Its λ |
| --- | --- | --- | --- | --- | --- | --- |
| 1 | 0.7295 | 4.05 | 565.167 | 6.201 | 5.748 | 0.0766 |
| 2 | 0.8356 | 4.35 | 477.004 | 5.970 | 4.961 | 0.0721 |
| 3 | 1.3883 | 19.10 | 1593.068 | 20.953 | 16.722 | 0.1423 |
| 4 | 2.5542 | 45.78 | 2387.751 | 27.421 | 24.472 | 0.1066 |
| 5 | 1.7210 | 23.17 | 623.400 | 7.339 | 6.415 | 0.0409 |

Pattern 3. VASP's last line for each group, forward and then reversed:

```
   1 F= -.34892486E+03 E0= -.34880174E+03  d E =-.246231E+00
   1 F= -.34892629E+03 E0= -.34880301E+03  d E =-.246550E+00
   1 F= -.34892268E+03 E0= -.34879999E+03  d E =-.245380E+00
   1 F= -.34892377E+03 E0= -.34880011E+03  d E =-.247326E+00
   1 F= -.34891985E+03 E0= -.34879653E+03  d E =-.246648E+00
   1 F= -.34891881E+03 E0= -.34879562E+03  d E =-.246367E+00
   1 F= -.34890864E+03 E0= -.34878354E+03  d E =-.250187E+00
   1 F= -.34890485E+03 E0= -.34878363E+03  d E =-.242452E+00
   1 F= -.34891229E+03 E0= -.34878801E+03  d E =-.248560E+00
   1 F= -.34891338E+03 E0= -.34879119E+03  d E =-.244376E+00
```

| Group | A² (meV) | DFT's work (meV) | S (meV²/eV²) | D (meV²) | Mean square (meV²) | Its λ |
| --- | --- | --- | --- | --- | --- | --- |
| 1 | 0.6328 | 3.51 | 473.338 | 4.645 | 4.733 | 0.0728 |
| 2 | 1.2914 | 8.18 | 625.696 | 9.079 | 6.692 | 0.0629 |
| 3 | 1.1230 | 15.85 | 995.847 | 9.650 | 9.939 | 0.1045 |
| 4 | 2.2619 | 41.05 | 2244.477 | 38.430 | 24.876 | 0.1224 |
| 5 | 2.1748 | 28.92 | 628.096 | 5.945 | 6.249 | 0.0315 |

Here N = 1 × 11.2377 = 11.2377 per eV, which is kept at every width. Averaged over the patterns:

| Group | r | Frequency times √r (THz) | λ at 0.05 eV | λ at 0.1 eV | λ at 0.15 eV | λ at 0.2 eV | λ at 0.3 eV |
| --- | --- | --- | --- | --- | --- | --- | --- |
| 1 | 1.155 | 0.95 | 0.0537 | 0.0676 | 0.0702 | 0.0702 | 0.0706 |
| 2 | 0.925 | 1.59 | 0.0747 | 0.0717 | 0.0717 | 0.0733 | 0.0746 |
| 3 | 0.951 | 2.53 | 0.1270 | 0.1255 | 0.1259 | 0.1261 | 0.1284 |
| 4 | 1.010 | 3.92 | 0.1140 | 0.1127 | 0.1097 | 0.1070 | 0.1041 |
| 5 | 1.025 | 6.56 | 0.0299 | 0.0348 | 0.0371 | 0.0390 | 0.0418 |
| Sum |  |  | 0.3994 | 0.4122 | 0.4147 | 0.4156 | 0.4195 |

### The coupling and the temperature

| Gaussians' width (eV) | States per eV and atom at the Fermi level | λ in 60 atoms, at a fixed density of states | λ in 20 atoms, at a fixed density of states |
| --- | --- | --- | --- |
| 0.05 | 1.1238 | 0.516 | 0.399 |
| 0.1 | 1.0797 | 0.500 | 0.412 |
| 0.15 | 1.0647 | 0.496 | 0.415 |
| 0.2 | 1.0549 | 0.492 | 0.416 |
| 0.3 | 1.0359 | 0.488 | 0.419 |

The main supercell's patterns give 0.510, 0.507 and 0.470 at 0.15 eV, and their mean is λ = 0.496. Each group's standard deviation over the patterns, as a share of its mean and pooled over the supercells, is 0.17, 0.11, 0.13, 0.08 and 0.10. Times its part of λ and over √3, these give 0.0034, 0.0122, 0.0083, 0.0056 and 0.0019, which in quadrature are the sampling error. The other errors are the difference from the smaller supercell, the average's largest change over the widths at which its mesh keeps half its density of states, and the density of states' error, given above:

| Sampling | Difference from the smaller cell, its sampling included | Gaussians' width in the average | In the density of states | In quadrature |
| --- | --- | --- | --- | --- |
| 0.016 | 0.081 | 0.020 | 0.015 | 0.086 |

At 47.99 K for each THz the groups' frequencies are 55, 88, 133, 189 and 332 K. Weighted by their parts of λ, their logarithmic mean is ω_log = 124 K and their root mean square is ω₂ = 154 K.

Allen and Dynes's formula is Tc = f₁ f₂ (ω_log/1.2) exp[−1.04 (1 + λ)/(λ − μ* (1 + 0.62 λ))], with f₁ = [1 + (λ/(2.46 (1 + 3.8 μ*)))^(3/2)]^(1/3) and f₂ = 1 + (ω₂/ω_log − 1) λ²/(λ² + (1.82 (1 + 6.3 μ*) ω₂/ω_log)²). It is zero where the denominator isn't positive. For μ* = 0.1 the denominator is 0.365, f₁ = 1.018 and f₂ = 1.004. In K, at λ and at the two ends of its bar:

| Coulomb repulsion μ*, a setting | At λ = 0.50 | At λ = 0.41 | At λ = 0.58 |
| --- | --- | --- | --- |
| 0 | 4.7 | 3.0 | 6.4 |
| 0.1 | 1.5 | 0.60 | 2.7 |
| 0.13 | 0.89 | 0.27 | 1.8 |
| 0.16 | 0.46 | 0.09 | 1.2 |

The electrons' heat capacity is γT, with γ = (π²k²/3) × 1.1238 per eV and atom × (1 + λ) = 3.962 mJ/K² for a mole of atoms.

The density's relative error, 0.031, moves both factors, and λ's other errors come to 0.085, so γ's bar is 2.649 × √(0.085² + [0.031 × (1 + 2λ)]²) = 0.278 mJ/K². The smaller supercell has ω_log = 116 K.

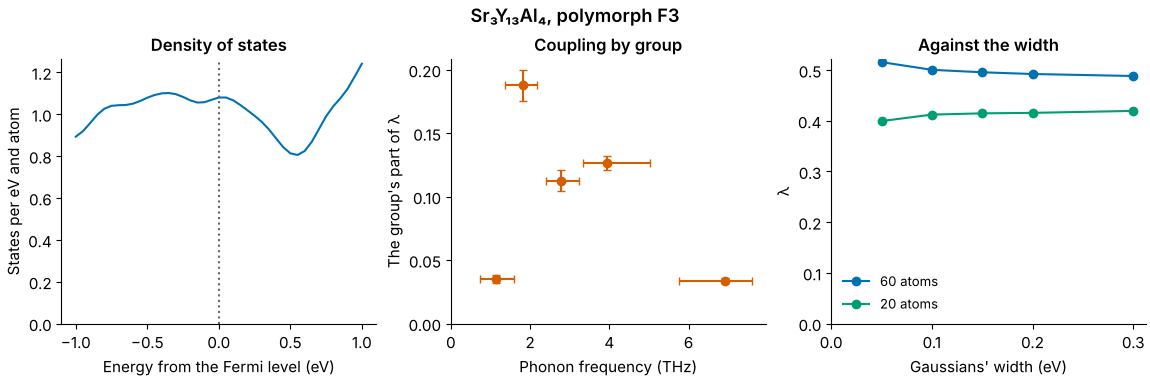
The density of states of both spins, with Gaussians of 0.1 eV (left). Each group of phonons' part of the coupling λ in the main supercell, with its range of frequencies and its sampling error (middle). The whole of λ against the width of the Gaussians that stand for the Fermi surface, at a fixed density of states (right).

### Limits

As the carriers' calculation says, the cell has an odd number of electrons, so without spin polarisation it must come out as a metal. A doubled cell or magnetic order may open a gap, and a supercell of an odd number of cells holds no doubling.

So λ, the mean phonon, the Sommerfeld coefficient and the temperatures are all formal, for an undistorted metal without moments.

The main supercell holds 3 of the phonons' wave vectors, and the smaller one Γ alone. In the smaller one, pairs of different states have 85% of the weight, against 95% in the main one, and the states' own shifts stand in for the rest.

The Coulomb repulsion μ* wasn't calculated, so the temperature is given for several settings, and always with the same mean phonon.

Every mode takes its group's mean correction to the stiffness, though the coupling itself softens the modes that couple most. Using the mean therefore tends to underestimate λ, which no bar covers.

The theory is isotropic and harmonic. Spin polarisation, spin fluctuations and spin–orbit coupling are left out, and no bar covers those or the functional's error.

Relaxed in PET-MAD the atoms moved by up to 0.14 Å, so its curvatures were taken at DFT's positions.

### Wall time and hardware

Phonons by finite displacements in PET-MAD, supercells of 60 and 20 atoms: 38 s of wall time on 16 virtual x86-64 CPUs (AMD EPYC), loading included
VASP, r²SCAN+rVV10, 20 atoms on 112 wave vectors: 1144 s of wall time on 60 virtual x86-64 CPUs
VASP, r²SCAN+rVV10, displaced supercell of 60 atoms on 5 wave vectors: a median of 836 s of wall time each over 30 runs, on 60 virtual x86-64 CPUs
VASP, r²SCAN+rVV10, displaced supercell of 20 atoms on 14 wave vectors: a median of 198 s of wall time each over 30 runs, on 60 virtual x86-64 CPUs

## Molecular dynamics of Sr3Y13Al4, polymorph F3

Classical molecular dynamics in a learned interatomic potential, by velocity Verlet with stochastic rescaling of the velocities and of the cell, which sample the constant-temperature, constant-pressure ensemble. It asks whether the structure survives heat, where it melts, and how its atoms move. The nuclei are classical, which overstates the heat capacity and the expansion of light or stiffly bound atoms near room temperature, and understates their motion. The potential has no explicit electrons. The runs last tens of picoseconds in small boxes, so surviving them shows that nothing happens quickly, and says nothing of slow decomposition.

Polymorph F3 has several orderings. Only F3-1 was run, and it stands for orderings that have 98% of the weight at 300 K. No run is long enough for the orderings to come to equilibrium, so each keeps the one that it began with unless atoms are seen to move.

### The box

Relaxed again in the learned potential, the cell has 20 atoms, with a = 3.728, b = 6.584 and c = 26.606 Å, α = 94.0°, β = 90.0° and γ = 106.4°. Its volume is 31.233 Å³ per atom, 1.6% less than in r²SCAN+rVV10. This is the smallest cell with its shortest edges, and all directions below refer to it.

| Atom | Element | x | y | z |
| --- | --- | --- | --- | --- |
| 1 | Al | 0.3189 | 0.6379 | 0.8786 |
| 2 | Al | 0.5272 | 0.0544 | 0.0519 |
| 3 | Al | 0.1140 | 0.2280 | 0.7039 |
| 4 | Al | 0.5688 | 0.1377 | 0.4614 |
| 5 | Sr | 0.4128 | 0.8255 | 0.2347 |
| 6 | Sr | 0.1377 | 0.2754 | 0.1540 |
| 7 | Sr | 0.6843 | 0.3686 | 0.3052 |
| 8 | Y | 0.2459 | 0.4918 | 0.4235 |
| 9 | Y | 0.7741 | 0.5482 | 0.6547 |
| 10 | Y | 0.8735 | 0.7470 | 0.1015 |
| 11 | Y | 0.9902 | 0.9804 | 0.8402 |
| 12 | Y | 0.9681 | 0.9361 | 0.3782 |
| 13 | Y | 0.5029 | 0.0058 | 0.6168 |
| 14 | Y | 0.2065 | 0.4131 | 0.0230 |
| 15 | Y | 0.6504 | 0.3008 | 0.9195 |
| 16 | Y | 0.1771 | 0.3543 | 0.5460 |
| 17 | Y | 0.9233 | 0.8467 | 0.9672 |
| 18 | Y | 0.9035 | 0.8071 | 0.5080 |
| 19 | Y | 0.4345 | 0.8689 | 0.7376 |
| 20 | Y | 0.7152 | 0.4303 | 0.7901 |

It was repeated 4×3×1 times, which gives 240 atoms and a box 14.3 Å wide at its narrowest. The time step was 3 fs, set by the lightest atom.

### Heating until it flows

Three independent runs began at 100 K and were heated at 20 K/ps at zero pressure, with the cell free to change size and shape. The first run's table has every element. Each row is a mean over 2 ps. An element's order is the projection of its 20 strongest Bragg amplitudes on those of the crystal at rest, Re Σ F(hkl) F₀(hkl)* / Σ |F₀(hkl)|². Vibration lowers it gently, and melting takes it to 0. Its move is the mean squared shift, in Å², of its atoms' mean positions since two rows before. The order counts as lost from where its mean over the atoms stays under 0.25, which sliding layers or turning groups can bring about too. The box flows from where every element's move stays over 1.5 Å².

| T (K) | Enthalpy (meV/atom) | V (Å³/atom) | Al order | Sr order | Y order | Mean order | Al move | Sr move | Y move |
| --- | --- | --- | --- | --- | --- | --- | --- | --- | --- |
| 120 | 0.0 | 31.423 | 0.99 | 0.98 | 0.98 | 0.98 | 0.00 | 0.00 | 0.00 |
| 160 | 12.7 | 31.409 | 0.99 | 0.98 | 0.98 | 0.98 | 0.00 | 0.00 | 0.00 |
| 199 | 23.1 | 31.387 | 0.98 | 0.97 | 0.97 | 0.97 | 0.00 | 0.00 | 0.00 |
| 239 | 31.3 | 31.545 | 0.98 | 0.97 | 0.95 | 0.96 | 0.00 | 0.00 | 0.00 |
| 279 | 44.0 | 31.578 | 0.98 | 0.97 | 0.96 | 0.96 | 0.00 | 0.00 | 0.00 |
| 319 | 53.2 | 31.622 | 0.97 | 0.96 | 0.96 | 0.96 | 0.00 | 0.00 | 0.00 |
| 358 | 62.6 | 31.608 | 0.97 | 0.95 | 0.95 | 0.95 | 0.00 | 0.00 | 0.00 |
| 398 | 73.6 | 31.649 | 0.97 | 0.95 | 0.94 | 0.94 | 0.00 | 0.00 | 0.00 |
| 438 | 84.8 | 31.716 | 0.96 | 0.95 | 0.92 | 0.93 | 0.00 | 0.00 | 0.00 |
| 478 | 89.8 | 31.835 | 0.96 | 0.94 | 0.92 | 0.93 | 0.00 | 0.01 | 0.00 |
| 518 | 104.9 | 31.944 | 0.95 | 0.94 | 0.92 | 0.93 | 0.00 | 0.00 | 0.00 |
| 557 | 121.5 | 31.950 | 0.94 | 0.94 | 0.92 | 0.93 | 0.00 | 0.01 | 0.00 |
| 597 | 127.9 | 31.891 | 0.94 | 0.93 | 0.91 | 0.92 | 0.00 | 0.00 | 0.00 |
| 637 | 137.4 | 31.798 | 0.93 | 0.91 | 0.91 | 0.91 | 0.01 | 0.02 | 0.01 |
| 677 | 148.9 | 32.121 | 0.93 | 0.90 | 0.88 | 0.89 | 0.01 | 0.01 | 0.00 |
| 716 | 163.4 | 31.926 | 0.92 | 0.92 | 0.89 | 0.90 | 0.01 | 0.01 | 0.00 |
| 756 | 183.7 | 32.238 | 0.91 | 0.87 | 0.86 | 0.87 | 0.01 | 0.02 | 0.01 |
| 796 | 178.5 | 32.262 | 0.91 | 0.86 | 0.86 | 0.87 | 0.01 | 0.01 | 0.01 |
| 836 | 195.4 | 32.424 | 0.90 | 0.87 | 0.84 | 0.86 | 0.01 | 0.02 | 0.01 |
| 876 | 211.5 | 32.273 | 0.89 | 0.86 | 0.85 | 0.86 | 0.01 | 0.02 | 0.01 |
| 915 | 215.6 | 32.225 | 0.90 | 0.90 | 0.84 | 0.86 | 0.01 | 0.03 | 0.01 |
| 955 | 225.9 | 32.125 | 0.89 | 0.84 | 0.83 | 0.84 | 0.01 | 0.02 | 0.01 |
| 995 | 248.0 | 32.534 | 0.88 | 0.85 | 0.84 | 0.85 | 0.01 | 0.02 | 0.01 |
| 1035 | 250.2 | 32.316 | 0.87 | 0.85 | 0.82 | 0.84 | 0.01 | 0.03 | 0.01 |
| 1074 | 266.2 | 32.772 | 0.88 | 0.83 | 0.82 | 0.83 | 0.01 | 0.02 | 0.01 |
| 1114 | 275.2 | 32.716 | 0.87 | 0.82 | 0.82 | 0.83 | 0.02 | 0.04 | 0.01 |
| 1154 | 298.0 | 32.916 | 0.84 | 0.72 | 0.75 | 0.76 | 0.05 | 0.46 | 0.03 |
| 1194 | 298.3 | 32.755 | 0.87 | 0.82 | 0.78 | 0.80 | 0.01 | 1.59 | 0.01 |
| 1234 | 293.6 | 32.679 | 0.86 | 0.83 | 0.79 | 0.81 | 0.04 | 0.60 | 0.02 |
| 1273 | 308.2 | 32.668 | 0.85 | 0.81 | 0.78 | 0.80 | 0.02 | 0.03 | 0.01 |
| 1313 | 330.6 | 32.776 | 0.82 | 0.76 | 0.76 | 0.77 | 0.02 | 0.10 | 0.01 |
| 1353 | 354.4 | 33.307 | 0.76 | 0.64 | 0.69 | 0.69 | 0.08 | 0.49 | 0.06 |
| 1393 | 368.1 | 33.326 | 0.79 | 0.69 | 0.70 | 0.72 | 0.04 | 1.71 | 0.03 |
| 1433 | 386.7 | 33.443 | 0.74 | 0.57 | 0.66 | 0.66 | 0.04 | 0.26 | 0.03 |
| 1472 | 376.7 | 33.461 | 0.71 | 0.50 | 0.63 | 0.62 | 0.09 | 3.01 | 0.05 |
| 1512 | 404.2 | 33.699 | 0.68 | 0.43 | 0.60 | 0.59 | 0.05 | 1.82 | 0.04 |
| 1552 | 426.9 | 33.721 | 0.73 | 0.54 | 0.64 | 0.64 | 0.08 | 1.60 | 0.06 |
| 1592 | 440.0 | 33.536 | 0.71 | 0.45 | 0.60 | 0.60 | 0.15 | 3.83 | 0.13 |
| 1631 | 457.6 | 34.732 | 0.67 | 0.48 | 0.58 | 0.58 | 0.07 | 5.79 | 0.06 |
| 1671 | 471.0 | 34.139 | 0.68 | 0.50 | 0.59 | 0.59 | 0.14 | 5.08 | 0.08 |
| 1711 | 497.7 | 34.283 | 0.57 | 0.39 | 0.50 | 0.50 | 0.55 | 4.84 | 0.28 |
| 1751 | 553.0 | 35.393 | 0.38 | 0.25 | 0.31 | 0.32 | 1.28 | 9.99 | 0.94 |
| 1791 | 578.2 | 35.685 | 0.07 | 0.12 | 0.04 | 0.06 | 5.47 | 7.90 | 4.09 |
| 1830 | 605.0 | 35.490 | -0.03 | 0.07 | -0.02 | -0.01 | 7.68 | 13.74 | 7.17 |
| 1870 | 603.6 | 34.828 | -0.01 | 0.06 | 0.01 | 0.01 | 9.04 | 13.48 | 7.78 |
| 1910 | 612.2 | 35.134 | -0.01 | 0.09 | 0.01 | 0.02 | 8.25 | 11.72 | 8.25 |
| 1950 | 643.1 | 35.787 | -0.02 | 0.08 | 0.00 | 0.01 | 10.84 | 14.46 | 9.24 |

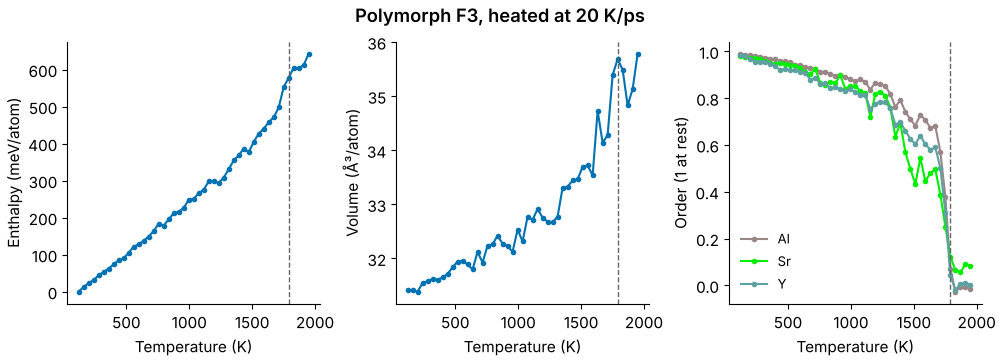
The enthalpy (from the first point), volume and each element's order as polymorph F3 is heated at 20 K/ps in the learned potential. The dashed line, at 1791 K, is where the order's mean over the atoms falls under 0.25 for good.

Heated at 20 K/ps, the crystal lost its order at about 1791 K and flowed from there. A perfect crystal with no surface superheats at this rate, so it would melt below where it flowed.

Another run, with the order's mean over the atoms, and the least move among the elements:

| T (K) | Enthalpy (meV/atom) | V (Å³/atom) | Mean order | Move |
| --- | --- | --- | --- | --- |
| 120 | 0.0 | 31.354 | 0.99 | 0.00 |
| 160 | 9.2 | 31.425 | 0.98 | 0.00 |
| 199 | 19.8 | 31.481 | 0.97 | 0.00 |
| 239 | 29.5 | 31.586 | 0.96 | 0.00 |
| 279 | 43.4 | 31.526 | 0.96 | 0.00 |
| 319 | 53.7 | 31.557 | 0.95 | 0.00 |
| 358 | 62.2 | 31.694 | 0.95 | 0.00 |
| 398 | 71.0 | 31.735 | 0.94 | 0.00 |
| 438 | 83.3 | 31.750 | 0.94 | 0.00 |
| 478 | 96.6 | 31.827 | 0.93 | 0.00 |
| 518 | 102.9 | 31.849 | 0.92 | 0.00 |
| 557 | 112.5 | 31.960 | 0.92 | 0.00 |
| 597 | 123.1 | 31.866 | 0.92 | 0.00 |
| 637 | 137.0 | 31.891 | 0.92 | 0.00 |
| 677 | 150.2 | 32.033 | 0.90 | 0.00 |
| 716 | 157.6 | 32.025 | 0.89 | 0.00 |
| 756 | 170.3 | 32.114 | 0.88 | 0.00 |
| 796 | 185.1 | 32.312 | 0.88 | 0.00 |
| 836 | 194.8 | 32.161 | 0.87 | 0.01 |
| 876 | 204.8 | 32.481 | 0.85 | 0.01 |
| 915 | 205.9 | 32.355 | 0.85 | 0.01 |
| 955 | 221.6 | 32.310 | 0.85 | 0.01 |
| 995 | 246.6 | 32.522 | 0.81 | 0.01 |
| 1035 | 264.9 | 32.836 | 0.81 | 0.01 |
| 1074 | 262.3 | 32.732 | 0.82 | 0.01 |
| 1114 | 259.8 | 32.504 | 0.83 | 0.01 |
| 1154 | 294.9 | 32.789 | 0.81 | 0.01 |
| 1194 | 292.4 | 32.744 | 0.80 | 0.01 |
| 1234 | 308.6 | 32.888 | 0.76 | 0.02 |
| 1273 | 312.0 | 32.887 | 0.77 | 0.01 |
| 1313 | 329.0 | 32.892 | 0.79 | 0.02 |
| 1353 | 350.3 | 32.944 | 0.76 | 0.02 |
| 1393 | 356.1 | 33.133 | 0.75 | 0.02 |
| 1433 | 366.1 | 32.900 | 0.75 | 0.02 |
| 1472 | 391.2 | 33.627 | 0.70 | 0.03 |
| 1512 | 418.9 | 33.692 | 0.67 | 0.03 |
| 1552 | 417.7 | 33.923 | 0.63 | 0.04 |
| 1592 | 434.5 | 33.835 | 0.60 | 0.06 |
| 1631 | 463.5 | 34.525 | 0.55 | 0.15 |
| 1671 | 478.3 | 34.942 | 0.50 | 0.19 |
| 1711 | 479.5 | 34.256 | 0.44 | 0.50 |
| 1751 | 526.8 | 34.707 | 0.33 | 1.04 |
| 1791 | 592.3 | 35.228 | 0.07 | 3.95 |
| 1830 | 598.9 | 35.638 | 0.06 | 6.80 |
| 1870 | 628.6 | 36.200 | 0.06 | 6.43 |
| 1910 | 647.4 | 36.297 | 0.01 | 7.06 |
| 1950 | 637.8 | 35.604 | 0.02 | 7.48 |

Another run, with the order's mean over the atoms, and the least move among the elements:

| T (K) | Enthalpy (meV/atom) | V (Å³/atom) | Mean order | Move |
| --- | --- | --- | --- | --- |
| 120 | 0.0 | 31.369 | 0.98 | 0.00 |
| 160 | 11.2 | 31.295 | 0.98 | 0.00 |
| 199 | 22.6 | 31.421 | 0.97 | 0.00 |
| 239 | 31.6 | 31.504 | 0.97 | 0.00 |
| 279 | 40.2 | 31.527 | 0.96 | 0.00 |
| 319 | 52.2 | 31.648 | 0.96 | 0.00 |
| 358 | 65.7 | 31.715 | 0.95 | 0.00 |
| 398 | 76.3 | 31.639 | 0.94 | 0.00 |
| 438 | 81.8 | 31.814 | 0.94 | 0.00 |
| 478 | 94.0 | 31.850 | 0.93 | 0.00 |
| 518 | 107.3 | 31.829 | 0.92 | 0.00 |
| 557 | 118.2 | 31.892 | 0.92 | 0.00 |
| 597 | 127.3 | 32.014 | 0.91 | 0.00 |
| 637 | 140.2 | 32.135 | 0.89 | 0.00 |
| 677 | 145.8 | 31.919 | 0.90 | 0.00 |
| 716 | 158.9 | 32.260 | 0.89 | 0.00 |
| 756 | 171.4 | 32.133 | 0.88 | 0.01 |
| 796 | 180.6 | 32.199 | 0.88 | 0.00 |
| 836 | 197.4 | 32.337 | 0.86 | 0.01 |
| 876 | 205.2 | 32.466 | 0.86 | 0.01 |
| 915 | 210.4 | 32.457 | 0.86 | 0.00 |
| 955 | 231.5 | 32.532 | 0.85 | 0.01 |
| 995 | 246.2 | 32.585 | 0.85 | 0.01 |
| 1035 | 259.4 | 32.553 | 0.82 | 0.01 |
| 1074 | 259.5 | 32.605 | 0.83 | 0.01 |
| 1114 | 269.7 | 32.823 | 0.81 | 0.01 |
| 1154 | 290.0 | 33.006 | 0.78 | 0.01 |
| 1194 | 304.5 | 33.035 | 0.76 | 0.02 |
| 1234 | 322.0 | 33.071 | 0.74 | 0.02 |
| 1273 | 324.4 | 32.956 | 0.79 | 0.02 |
| 1313 | 332.9 | 33.129 | 0.76 | 0.03 |
| 1353 | 354.8 | 33.237 | 0.72 | 0.03 |
| 1393 | 352.5 | 33.253 | 0.74 | 0.02 |
| 1433 | 382.6 | 33.527 | 0.72 | 0.04 |
| 1472 | 406.5 | 33.520 | 0.71 | 0.03 |
| 1512 | 416.2 | 33.767 | 0.63 | 0.07 |
| 1552 | 440.5 | 33.709 | 0.61 | 0.08 |
| 1592 | 437.1 | 34.028 | 0.53 | 0.12 |
| 1631 | 449.6 | 34.169 | 0.56 | 0.13 |
| 1671 | 488.6 | 34.417 | 0.53 | 0.20 |
| 1711 | 502.0 | 34.516 | 0.45 | 0.29 |
| 1751 | 530.1 | 34.907 | 0.40 | 0.42 |
| 1791 | 570.1 | 35.680 | 0.24 | 1.84 |
| 1830 | 625.1 | 35.978 | 0.10 | 4.23 |
| 1870 | 611.0 | 35.308 | 0.05 | 6.38 |
| 1910 | 642.8 | 35.613 | 0.02 | 8.87 |
| 1950 | 649.1 | 35.706 | 0.01 | 9.35 |
| 1989 | 653.9 | 35.356 | 0.02 | 10.01 |

Read in the same way, the runs give:

| Run | Order lost (K) | Flows (K) |
| --- | --- | --- |
| 1 | 1791 | 1791 |
| 2 | 1791 | 1791 |
| 3 | 1791 | 1791 |

Over 3 independent heating runs the order was lost at 1791 ± 20 K. That error is the runs' scatter, and leaves out the potential's own. It is the standard error of the mean, or half the step between rows if that is larger.

### The crystal beside its own melt

A second copy of the box was melted, and cooled to 1230 K. That melt and the crystal were each followed there for 8 ps at zero pressure. The enthalpy is from the crystal at rest. Errors are from five blocks, and are doubled, since blocks so short are correlated.

|  | Enthalpy (meV/atom) | V (Å³/atom) |
| --- | --- | --- |
| Crystal | 335.0 ± 9.5 | 32.873 ± 0.148 |
| Melt | 433.6 ± 11.9 | 34.447 ± 0.165 |

So the heat of melting at that temperature is 433.6 − 335.0 = 99 ± 15 meV per atom, and the volume changes by 34.447/32.873 − 1 = 5%. A melt that is thick at that temperature may not have had time to settle, which those errors leave out.

A surface takes away the barrier to melting, so such a melt was stacked on a slab of the crystal 53.9 Å thick, cut across the c axis where that leaves the least dipole. That gave 720 atoms, 83.6 Å long, with two interfaces of 291 Å². Copies settled for 4 ps at each temperature and then ran for 40 ps at zero pressure. Melting takes up heat and freezing gives it out, so the enthalpy shows which side grows. The table has it in meV per atom, from the mean of each run's first three values.

| Time (ps) | 1000 K | 1130 K | 1250 K | 1380 K | 1500 K | 1630 K |
| --- | --- | --- | --- | --- | --- | --- |
| 1 | 2.1 | -0.4 | 1.8 | -2.9 | 1.8 | -11.5 |
| 3 | -2.0 | 1.4 | -2.0 | 4.4 | 5.4 | 2.1 |
| 5 | -0.1 | -1.0 | 0.3 | -1.5 | -7.2 | 9.4 |
| 7 | -3.5 | -6.9 | 1.3 | -4.3 | 9.5 | 17.2 |
| 9 | 5.6 | 0.4 | -3.5 | -8.9 | 17.2 | 29.6 |
| 11 | 4.7 | -2.7 | -9.6 | -4.0 | 25.0 | 29.0 |
| 13 | 7.5 | 9.8 | -7.8 | -10.6 | 3.7 | 30.4 |
| 15 | 3.3 | -9.7 | 4.9 | -16.1 | 8.7 | 50.5 |
| 17 | -0.4 | -3.9 | -4.8 | -7.2 | 18.4 | 39.1 |
| 19 | -5.4 | -3.4 | -9.6 | -6.8 | 7.5 | 34.3 |
| 21 | 2.4 | 0.5 | -8.5 | 2.0 | 11.7 | 39.4 |
| 23 | 4.3 | -6.8 | -11.0 | 0.2 | 10.9 | 35.0 |
| 25 | 7.3 | -6.2 | -7.1 | 0.5 | 1.0 | 33.1 |
| 27 | 1.3 | -9.0 | -12.3 | 6.9 | 0.3 | 39.2 |
| 29 | 2.8 | -4.1 | -10.8 | 0.6 | 11.4 | 32.8 |
| 31 | 1.3 | 1.8 | -10.9 | -12.3 | 21.1 | 34.1 |
| 33 | -1.6 | -3.3 | -8.1 | -11.8 | 24.8 | 38.4 |
| 35 | 4.6 | -5.8 | -2.6 | -10.8 | 38.5 | 37.0 |
| 37 | 1.8 | -2.4 | -2.1 | 2.1 | 37.9 | 35.9 |
| 39 | -2.6 | 3.9 | -5.7 | -1.7 | 34.2 | 39.2 |

The mean of the last three values, over the heat of melting of 99 meV per atom, is the run's rise, which is about the share of the box that melted between those times. It misses what melted sooner, so it can be small in a hot run whose slab has gone. Its error is from the scatter between successive values, taken 1.6 times since they are correlated. The table also gives the share of each element's atoms in the slab that ended within 1.5 Å of where they began, and the share of the melt's atoms within 0.7 Å of the crystal's lattice, carried on beyond its faces, at the start and at the end. A run melts if its rise is over 6% and over twice its error. If instead no element kept 30% of its places, its slab counts as gone, by melting while it settled, provided that a colder run melted. Otherwise it has only left its places, as sliding would do too. It grows if half the melt ends on the lattice, or if the enthalpy fell by 6% and the share on the lattice rose by 10 points, since a cold melt also gives out heat by relaxing.

| T (K) | Rise (%) | Al kept (%) | Sr kept (%) | Y kept (%) | Melt on the lattice (%) | Verdict |
| --- | --- | --- | --- | --- | --- | --- |
| 1000 | 1 ± 4 | 98 | 62 | 99 | 4 to 5 | steady |
| 1130 | -1 ± 6 | 97 | 49 | 98 | 0 to 2 | steady |
| 1250 | -4 ± 5 | 99 | 31 | 99 | 2 to 3 | steady |
| 1380 | -4 ± 6 | 47 | 14 | 49 | 4 to 4 | steady |
| 1500 | 37 ± 9 | 1 | 1 | 3 | 3 to 1 | melts |
| 1630 | 38 ± 7 | 2 | 0 | 1 | 2 to 2 | melts |

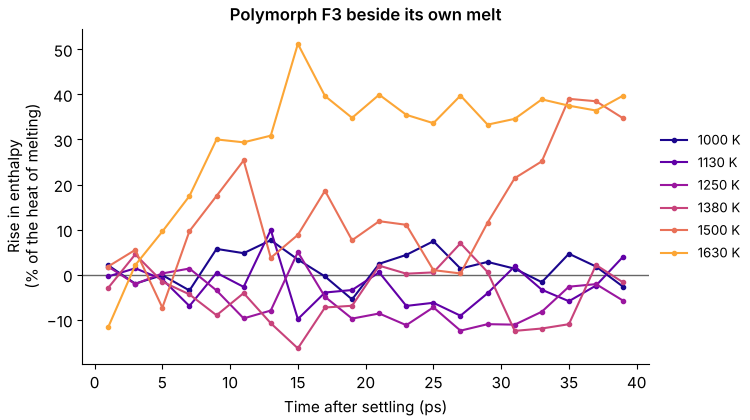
The enthalpy of a box of polymorph F3 and its melt against time, at 6 temperatures, from each run's start and as a share of the heat of melting. A rising line is melting, and a falling one is growth or a relaxing melt. A level line is a slab that neither melts nor grows, or one that has already gone.

Beside its own melt it melted from 1500 K, and at 1380 K did not clearly melt in 40 ps. It was never seen to grow, so the melting point may be well below 1500 K, and below runs in which the slab stood. A complex crystal grows far more slowly than it melts, and a slab this thin can melt a little below the bulk. This is melting to a liquid of the same composition, and a real sample may first split into other compounds, which takes longer than any of these runs.

### Runs at fixed temperatures

Independent runs began from the crystal at rest. Each settled for 10 ps and was measured for 20 ps at zero pressure, and then ran for 20 ps in its mean cell with a weak thermostat, so that the vibrations are undisturbed. The temperatures were chosen from the runs above. The enthalpy is measured from the crystal at rest, and errors are from five blocks.

| T set (K) | T found (K) | Enthalpy (meV/atom) | V (Å³/atom) | a (Å) | b (Å) | c (Å) | α (°) | β (°) | γ (°) |
| --- | --- | --- | --- | --- | --- | --- | --- | --- | --- |
| 300 | 302 | 79.2 ± 0.6 | 31.588 ± 0.021 | 3.740 ± 0.004 | 6.592 ± 0.007 | 26.787 ± 0.033 | 93.99 ± 0.10 | 90.21 ± 0.10 | 106.43 ± 0.05 |
| 575 | 569 | 151.6 ± 2.2 | 31.934 ± 0.009 | 3.745 ± 0.004 | 6.617 ± 0.004 | 26.915 ± 0.045 | 93.79 ± 0.14 | 89.96 ± 0.18 | 106.27 ± 0.11 |
| 850 | 829 | 223.9 ± 3.1 | 32.257 ± 0.069 | 3.763 ± 0.005 | 6.624 ± 0.014 | 27.060 ± 0.056 | 93.77 ± 0.12 | 90.09 ± 0.18 | 106.47 ± 0.13 |
| 1100 | 1081 | 299.3 ± 1.7 | 32.776 ± 0.108 | 3.787 ± 0.002 | 6.631 ± 0.021 | 27.328 ± 0.149 | 93.79 ± 0.15 | 90.23 ± 0.35 | 106.69 ± 0.18 |
| 1375 | 1360 | 387.3 ± 3.5 | 33.288 ± 0.054 | 3.805 ± 0.020 | 6.630 ± 0.019 | 27.586 ± 0.095 | 94.49 ± 0.20 | 88.80 ± 0.32 | 106.24 ± 0.22 |

A run that is still changing shows a drift. These are successive tenths of each measured stretch, as the enthalpy in meV per atom and V in Å³ per atom.

| Tenth | 300 K | 575 K | 850 K | 1100 K | 1375 K |
| --- | --- | --- | --- | --- | --- |
| 1 | 79.7, 31.582 | 159.3, 31.894 | 234.5, 32.502 | 298.9, 32.594 | 394.0, 33.242 |
| 2 | 77.9, 31.486 | 160.1, 31.911 | 231.2, 32.495 | 298.8, 32.810 | 382.5, 33.418 |
| 3 | 78.1, 31.675 | 150.2, 31.944 | 222.4, 32.396 | 297.2, 32.848 | 387.8, 32.945 |
| 4 | 76.6, 31.607 | 151.8, 31.964 | 226.9, 32.141 | 308.2, 33.060 | 393.8, 33.369 |
| 5 | 80.1, 31.574 | 149.5, 32.019 | 224.2, 32.228 | 309.1, 32.835 | 405.1, 33.095 |
| 6 | 80.7, 31.526 | 148.2, 31.882 | 232.3, 32.121 | 297.6, 32.956 | 388.1, 33.518 |
| 7 | 80.5, 31.518 | 140.4, 31.951 | 218.0, 31.907 | 295.0, 33.224 | 384.8, 33.303 |
| 8 | 76.4, 31.661 | 153.5, 31.900 | 215.6, 32.266 | 292.8, 32.664 | 386.3, 33.079 |
| 9 | 79.8, 31.672 | 152.4, 32.001 | 218.4, 32.214 | 288.1, 32.336 | 369.1, 33.389 |
| 10 | 81.9, 31.581 | 150.8, 31.877 | 215.6, 32.299 | 307.0, 32.434 | 381.2, 33.527 |

Straight lines were put through the runs at 300, 575, 850 and 1100 K. They take the two coldest runs, and further ones for as long as the framework stands, no element diffuses and the relaxed frame stays within 3 meV per atom of the coldest's (below). A line's slope is Σ (T − T̄) y / Σ (T − T̄)², where T is the temperature found and Σ (T − T̄)² = 337277 K². With y = ln V, the volume's expansion is 15.666/337277 = 46 ± 4 × 10⁻⁶/K. The same for a, b and c gives 16 ± 3, 7 ± 4 and 25 ± 6 × 10⁻⁶/K. With y the enthalpy in meV, the heat capacity is 95111/337277 = 0.2820 meV/K per atom, or 3.27 ± 0.05 k. The errors are from the blocks' errors, or from the points' scatter about the line where that is larger. These are means over that range with classical nuclei, and a classical harmonic crystal has exactly 3 k.

### Whether it survives

The last frame of each run was relaxed at 0 K, cell and all. A crystal that only vibrated returns to its starting energy, one that gathered defects ends above it, and an end below it is a lower structure or distortion that this box can hold. The framework counts as standing if the order's mean over the atoms is over 0.2 and some element's is over 0.3.

| T (K) | Al order | Sr order | Y order | Mean order | Relaxed energy (meV/atom) | Relaxed V (Å³/atom) | Atoms off their sites |
| --- | --- | --- | --- | --- | --- | --- | --- |
| 300 | 0.97 | 0.97 | 0.96 | 0.96 | 0.0 | 31.232 | 0 |
| 575 | 0.94 | 0.93 | 0.90 | 0.91 | 0.0 | 31.232 | 0 |
| 850 | 0.90 | 0.85 | 0.84 | 0.86 | 0.0 | 31.231 | 0 |
| 1100 | 0.87 | 0.77 | 0.79 | 0.81 | 0.0 | 31.233 | 0 |
| 1375 | 0.80 | 0.67 | 0.71 | 0.72 | 0.0 | 31.233 | 0 |

The framework stood for 50 ps at 300, 575, 850, 1100 and 1375 K. Relaxed at 0 K, the last frame from 300, 575, 850, 1100 and 1375 K returned to the starting structure. Sr diffused through the standing framework at 1375 K, with D = 1.1 × 10⁻⁵ cm²/s at 1375 K.

### Thermal motion

The atoms' paths were followed over the last 40 ps of each run.

The mean squared displacement of Al, in Å²:

| Time (ps) | 300 K | 575 K | 850 K | 1100 K | 1375 K |
| --- | --- | --- | --- | --- | --- |
| 0.05 | 0.051 | 0.097 | 0.141 | 0.193 | 0.242 |
| 0.10 | 0.073 | 0.148 | 0.228 | 0.326 | 0.425 |
| 0.15 | 0.065 | 0.133 | 0.214 | 0.310 | 0.421 |
| 0.26 | 0.103 | 0.215 | 0.348 | 0.502 | 0.678 |
| 0.46 | 0.071 | 0.141 | 0.257 | 0.405 | 0.650 |
| 0.77 | 0.085 | 0.167 | 0.267 | 0.404 | 0.621 |
| 1.33 | 0.070 | 0.150 | 0.248 | 0.402 | 0.621 |
| 2.29 | 0.080 | 0.153 | 0.262 | 0.415 | 0.635 |
| 3.98 | 0.076 | 0.158 | 0.263 | 0.420 | 0.622 |
| 6.02 | 0.076 | 0.158 | 0.259 | 0.413 | 0.646 |
| 8.01 | 0.074 | 0.154 | 0.271 | 0.407 | 0.660 |
| 10.00 | 0.077 | 0.156 | 0.244 | 0.410 | 0.623 |
| 11.98 | 0.079 | 0.153 | 0.267 | 0.402 | 0.632 |
| 13.97 | 0.073 | 0.159 | 0.279 | 0.383 | 0.590 |
| 16.01 | 0.074 | 0.155 | 0.263 | 0.406 | 0.611 |

The mean squared displacement of Sr, in Å²:

| Time (ps) | 300 K | 575 K | 850 K | 1100 K | 1375 K |
| --- | --- | --- | --- | --- | --- |
| 0.05 | 0.020 | 0.039 | 0.060 | 0.079 | 0.097 |
| 0.10 | 0.068 | 0.129 | 0.200 | 0.267 | 0.329 |
| 0.15 | 0.113 | 0.219 | 0.346 | 0.468 | 0.585 |
| 0.26 | 0.146 | 0.290 | 0.482 | 0.692 | 0.899 |
| 0.46 | 0.148 | 0.291 | 0.534 | 0.837 | 1.172 |
| 0.77 | 0.118 | 0.235 | 0.467 | 0.861 | 1.352 |
| 1.33 | 0.115 | 0.233 | 0.423 | 0.939 | 1.638 |
| 2.29 | 0.137 | 0.265 | 0.437 | 1.159 | 2.246 |
| 3.98 | 0.111 | 0.250 | 0.443 | 1.668 | 3.304 |
| 6.02 | 0.119 | 0.226 | 0.409 | 2.276 | 4.602 |
| 8.01 | 0.117 | 0.248 | 0.434 | 2.768 | 5.599 |
| 10.00 | 0.125 | 0.235 | 0.420 | 3.181 | 6.978 |
| 11.98 | 0.127 | 0.220 | 0.429 | 3.115 | 8.110 |
| 13.97 | 0.113 | 0.270 | 0.433 | 3.262 | 9.854 |
| 16.01 | 0.118 | 0.229 | 0.391 | 3.749 | 11.577 |

The mean squared displacement of Y, in Å²:

| Time (ps) | 300 K | 575 K | 850 K | 1100 K | 1375 K |
| --- | --- | --- | --- | --- | --- |
| 0.05 | 0.020 | 0.038 | 0.055 | 0.073 | 0.092 |
| 0.10 | 0.058 | 0.112 | 0.166 | 0.222 | 0.282 |
| 0.15 | 0.083 | 0.163 | 0.246 | 0.334 | 0.436 |
| 0.26 | 0.076 | 0.156 | 0.252 | 0.360 | 0.508 |
| 0.46 | 0.060 | 0.121 | 0.211 | 0.315 | 0.486 |
| 0.77 | 0.065 | 0.130 | 0.211 | 0.310 | 0.468 |
| 1.33 | 0.057 | 0.117 | 0.194 | 0.300 | 0.459 |
| 2.29 | 0.063 | 0.126 | 0.206 | 0.314 | 0.470 |
| 3.98 | 0.060 | 0.129 | 0.211 | 0.318 | 0.463 |
| 6.02 | 0.064 | 0.126 | 0.200 | 0.314 | 0.469 |
| 8.01 | 0.061 | 0.125 | 0.211 | 0.304 | 0.483 |
| 10.00 | 0.064 | 0.125 | 0.198 | 0.309 | 0.467 |
| 11.98 | 0.065 | 0.120 | 0.203 | 0.320 | 0.453 |
| 13.97 | 0.061 | 0.129 | 0.211 | 0.300 | 0.455 |
| 16.01 | 0.062 | 0.125 | 0.200 | 0.303 | 0.470 |

U is the variance of an atom's position along one direction, for the atoms that kept to one site, with their mean position over each picosecond within 1 Å of it, and B = 8π²U is the thermal factor that diffraction would measure. Their errors are from the scatter among copies of one site, and from how far the run was off its temperature, and are doubled, since the copies don't move independently. The counts and the furthest move compare an atom's mean position in the last picosecond with that in the first, so they leave out vibration and fast turning. D is a sixth of the slope of the mean squared displacement, between a tenth and four tenths of the run. It is resolved if it's over three times its error, from resampling the atoms, and ten atoms went beyond 2 Å, or if it's over twice its error and five went beyond 6 Å. The element then diffuses if two went beyond 6 Å, and otherwise D is an upper limit. Short of that, it changes place if any atom went beyond 2 Å, and strays if over a quarter of its atoms didn't keep to one site. Otherwise it vibrates, off its site if half its atoms ended over 0.5 Å from any.

| T (K) | Element | Atoms | Kept one site | Median from a site (Å) | U (Å²) | B (Å²) | Over 2 Å | Over 6 Å | Furthest (Å) | D (cm²/s) | Verdict |
| --- | --- | --- | --- | --- | --- | --- | --- | --- | --- | --- | --- |
| 300 | Al | 48 | 48 | 0.03 | 0.0128 ± 0.0003 | 1.01 ± 0.02 | 0 | 0 | 0.1 | not resolved | vibrates |
| 300 | Sr | 36 | 36 | 0.04 | 0.0196 ± 0.0006 | 1.54 ± 0.05 | 0 | 0 | 0.1 | not resolved | vibrates |
| 300 | Y | 156 | 156 | 0.02 | 0.0104 ± 0.0002 | 0.82 ± 0.01 | 0 | 0 | 0.1 | not resolved | vibrates |
| 575 | Al | 48 | 48 | 0.05 | 0.0264 ± 0.0007 | 2.08 ± 0.05 | 0 | 0 | 0.2 | not resolved | vibrates |
| 575 | Sr | 36 | 36 | 0.07 | 0.0393 ± 0.0013 | 3.10 ± 0.11 | 0 | 0 | 0.2 | not resolved | vibrates |
| 575 | Y | 156 | 156 | 0.05 | 0.0210 ± 0.0005 | 1.66 ± 0.04 | 0 | 0 | 0.2 | not resolved | vibrates |
| 850 | Al | 48 | 48 | 0.10 | 0.0439 ± 0.0023 | 3.47 ± 0.18 | 0 | 0 | 0.3 | not resolved | vibrates |
| 850 | Sr | 36 | 36 | 0.16 | 0.0730 ± 0.0043 | 5.76 ± 0.34 | 0 | 0 | 0.4 | not resolved | vibrates |
| 850 | Y | 156 | 156 | 0.09 | 0.0345 ± 0.0017 | 2.72 ± 0.14 | 0 | 0 | 0.3 | not resolved | vibrates |
| 1100 | Al | 48 | 48 | 0.19 | 0.0690 ± 0.0027 | 5.45 ± 0.21 | 0 | 0 | 0.5 | not resolved | vibrates |
| 1100 | Sr | 36 | 20 | 0.32 | 0.1245 ± 0.0073 | 9.83 ± 0.57 | 8 | 0 | 5.5 | not resolved | changes place |
| 1100 | Y | 156 | 156 | 0.13 | 0.0521 ± 0.0019 | 4.12 ± 0.15 | 0 | 0 | 0.4 | not resolved | vibrates |
| 1375 | Al | 48 | 47 | 0.20 | 0.1038 ± 0.0029 | 8.20 ± 0.23 | 0 | 0 | 0.6 | not resolved | vibrates |
| 1375 | Sr | 36 | 7 | 0.36 | 0.1567 ± 0.0077 | 12.37 ± 0.61 | 24 | 8 | 12.6 | 1.13e-5 ± 2.64e-6 | diffuses |
| 1375 | Y | 156 | 149 | 0.17 | 0.0756 ± 0.0018 | 5.97 ± 0.14 | 0 | 0 | 0.7 | not resolved | vibrates |

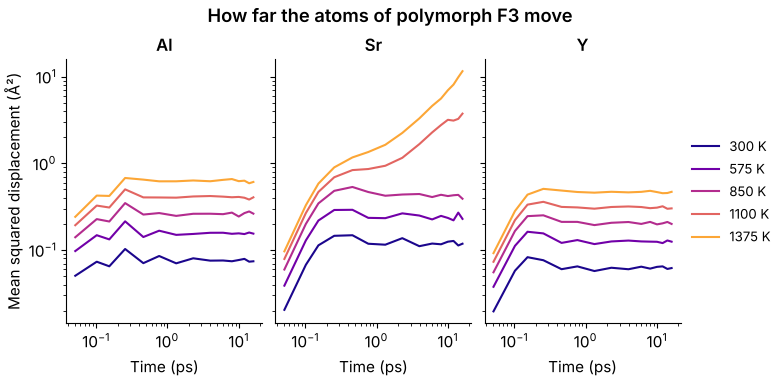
Each element's mean squared displacement against time in polymorph F3, with no defects put in. A level line is bounded motion, such as vibration or a group's turning, and one that keeps rising is hopping, diffusion or the sliding of layers or chains.

### Radial distributions

g(r) is the density of one element's atoms at a distance r from another's, over their mean density. It was gathered in the mean cell in steps of 0.05 Å, and is printed in steps of 0.1 Å from the first that isn't empty.

At 300 K:

| r (Å) | Al–Al | Al–Sr | Al–Y | Sr–Sr | Sr–Y | Y–Y |
| --- | --- | --- | --- | --- | --- | --- |
| 2.85 | 0 | 0 | 0.27 | 0 | 0 | 0 |
| 2.95 | 0 | 0 | 2.80 | 0 | 0 | 0 |
| 3.05 | 0 | 0.01 | 8.21 | 0 | 0 | 0.01 |
| 3.15 | 0.01 | 0.04 | 9.86 | 0 | 0 | 0.13 |
| 3.25 | 0.04 | 0.25 | 5.61 | 0 | 0.03 | 1.02 |
| 3.35 | 0.32 | 0.97 | 2.04 | 0.05 | 0.14 | 2.71 |
| 3.45 | 0.79 | 1.63 | 0.49 | 0.67 | 0.40 | 4.24 |
| 3.55 | 2.26 | 1.75 | 0.10 | 2.97 | 0.88 | 5.23 |
| 3.65 | 4.11 | 1.21 | 0.08 | 7.58 | 1.28 | 5.69 |
| 3.75 | 4.58 | 0.57 | 0.17 | 10.69 | 1.61 | 4.45 |
| 3.85 | 3.27 | 0.24 | 0.37 | 11.25 | 1.72 | 2.44 |
| 3.95 | 1.89 | 0.04 | 0.78 | 9.54 | 1.58 | 0.89 |
| 4.05 | 0.64 | 0.02 | 1.14 | 8.57 | 1.29 | 0.22 |
| 4.15 | 0.09 | 0.05 | 1.37 | 7.16 | 0.79 | 0.10 |
| 4.25 | 0.02 | 0.15 | 1.27 | 5.48 | 0.58 | 0.12 |
| 4.35 | 0.01 | 0.30 | 1.13 | 3.86 | 0.39 | 0.16 |
| 4.45 | 0 | 0.49 | 0.71 | 3.28 | 0.23 | 0.13 |
| 4.55 | 0 | 0.44 | 0.41 | 2.53 | 0.09 | 0.10 |
| 4.65 | 0 | 0.34 | 0.16 | 1.64 | 0.02 | 0.08 |
| 4.75 | 0.02 | 0.18 | 0.05 | 0.99 | 0.02 | 0.15 |
| 4.85 | 0.10 | 0.11 | 0.01 | 0.43 | 0.05 | 0.38 |
| 4.95 | 0.55 | 0.09 | 0 | 0.62 | 0.16 | 0.79 |
| 5.05 | 1.01 | 0.21 | 0.01 | 0.91 | 0.37 | 1.38 |
| 5.15 | 1.25 | 0.33 | 0.04 | 1.58 | 0.51 | 1.80 |
| 5.25 | 1.02 | 0.38 | 0.21 | 2.15 | 0.58 | 1.77 |
| 5.35 | 0.53 | 0.26 | 0.64 | 2.93 | 0.58 | 1.23 |
| 5.45 | 0.20 | 0.18 | 1.46 | 2.74 | 0.49 | 0.66 |
| 5.55 | 0.02 | 0.24 | 2.40 | 1.94 | 0.37 | 0.38 |
| 5.65 | 0.02 | 0.46 | 2.69 | 1.40 | 0.30 | 0.28 |
| 5.75 | 0 | 0.79 | 2.24 | 0.65 | 0.24 | 0.30 |
| 5.85 | 0 | 1.02 | 1.76 | 0.24 | 0.20 | 0.31 |
| 5.95 | 0.05 | 0.87 | 1.88 | 0.11 | 0.21 | 0.36 |

At 575 K:

| r (Å) | Al–Al | Al–Sr | Al–Y | Sr–Sr | Sr–Y | Y–Y |
| --- | --- | --- | --- | --- | --- | --- |
| 2.75 | 0 | 0 | 0.12 | 0 | 0 | 0 |
| 2.85 | 0 | 0 | 1.01 | 0 | 0 | 0 |
| 2.95 | 0.01 | 0.01 | 3.67 | 0 | 0 | 0 |
| 3.05 | 0.02 | 0.02 | 6.88 | 0 | 0 | 0.07 |
| 3.15 | 0.15 | 0.15 | 7.52 | 0.02 | 0.02 | 0.39 |
| 3.25 | 0.25 | 0.40 | 5.42 | 0.02 | 0.08 | 1.33 |
| 3.35 | 0.62 | 0.91 | 2.93 | 0.36 | 0.21 | 2.76 |
| 3.45 | 1.55 | 1.25 | 1.27 | 1.48 | 0.52 | 3.99 |
| 3.55 | 2.15 | 1.26 | 0.57 | 4.16 | 0.85 | 5.01 |
| 3.65 | 3.06 | 1.16 | 0.32 | 7.32 | 1.23 | 4.84 |
| 3.75 | 3.36 | 0.68 | 0.33 | 9.53 | 1.44 | 3.89 |
| 3.85 | 3.05 | 0.35 | 0.48 | 9.94 | 1.47 | 2.53 |
| 3.95 | 2.05 | 0.29 | 0.77 | 8.60 | 1.39 | 1.41 |
| 4.05 | 1.21 | 0.18 | 0.96 | 7.61 | 1.16 | 0.67 |
| 4.15 | 0.48 | 0.13 | 1.08 | 6.55 | 0.91 | 0.32 |
| 4.25 | 0.18 | 0.14 | 1.08 | 5.93 | 0.67 | 0.18 |
| 4.35 | 0.03 | 0.25 | 0.94 | 4.34 | 0.43 | 0.12 |
| 4.45 | 0.01 | 0.30 | 0.77 | 3.54 | 0.27 | 0.10 |
| 4.55 | 0.01 | 0.37 | 0.51 | 2.75 | 0.20 | 0.13 |
| 4.65 | 0.06 | 0.32 | 0.28 | 1.95 | 0.15 | 0.16 |
| 4.75 | 0.10 | 0.23 | 0.15 | 1.40 | 0.12 | 0.25 |
| 4.85 | 0.26 | 0.20 | 0.07 | 1.30 | 0.16 | 0.51 |
| 4.95 | 0.50 | 0.18 | 0.05 | 1.29 | 0.23 | 0.82 |
| 5.05 | 0.72 | 0.17 | 0.08 | 1.22 | 0.32 | 1.21 |
| 5.15 | 0.88 | 0.26 | 0.19 | 1.65 | 0.39 | 1.40 |
| 5.25 | 0.81 | 0.33 | 0.44 | 1.71 | 0.46 | 1.41 |
| 5.35 | 0.69 | 0.24 | 0.83 | 1.85 | 0.45 | 1.20 |
| 5.45 | 0.40 | 0.29 | 1.41 | 1.97 | 0.44 | 0.89 |
| 5.55 | 0.17 | 0.37 | 1.93 | 1.73 | 0.40 | 0.62 |
| 5.65 | 0.09 | 0.49 | 2.17 | 1.45 | 0.32 | 0.42 |
| 5.75 | 0.06 | 0.67 | 2.22 | 1.16 | 0.29 | 0.32 |
| 5.85 | 0.09 | 0.77 | 2.07 | 0.79 | 0.25 | 0.36 |
| 5.95 | 0.28 | 0.83 | 2.17 | 0.52 | 0.24 | 0.53 |

At 850 K:

| r (Å) | Al–Al | Al–Sr | Al–Y | Sr–Sr | Sr–Y | Y–Y |
| --- | --- | --- | --- | --- | --- | --- |
| 2.65 | 0.02 | 0 | 0.03 | 0 | 0 | 0 |
| 2.75 | 0.01 | 0 | 0.30 | 0 | 0 | 0 |
| 2.85 | 0.03 | 0 | 1.57 | 0 | 0 | 0.01 |
| 2.95 | 0.10 | 0.04 | 3.76 | 0 | 0 | 0.04 |
| 3.05 | 0.18 | 0.07 | 5.98 | 0 | 0.02 | 0.18 |
| 3.15 | 0.28 | 0.32 | 6.36 | 0.04 | 0.04 | 0.66 |
| 3.25 | 0.43 | 0.43 | 4.93 | 0.15 | 0.13 | 1.62 |
| 3.35 | 1.00 | 0.76 | 3.40 | 0.86 | 0.33 | 2.82 |
| 3.45 | 1.48 | 0.83 | 1.81 | 2.19 | 0.57 | 3.86 |
| 3.55 | 2.02 | 0.97 | 1.07 | 4.52 | 0.86 | 4.46 |
| 3.65 | 2.33 | 0.90 | 0.65 | 6.63 | 1.14 | 4.31 |
| 3.75 | 2.59 | 0.86 | 0.55 | 8.79 | 1.35 | 3.46 |
| 3.85 | 2.45 | 0.54 | 0.58 | 8.64 | 1.28 | 2.56 |
| 3.95 | 2.14 | 0.40 | 0.76 | 8.77 | 1.23 | 1.64 |
| 4.05 | 1.47 | 0.33 | 0.82 | 7.33 | 1.01 | 0.97 |
| 4.15 | 0.97 | 0.22 | 0.90 | 6.39 | 0.88 | 0.54 |
| 4.25 | 0.44 | 0.23 | 0.92 | 5.17 | 0.70 | 0.31 |
| 4.35 | 0.22 | 0.21 | 0.83 | 4.31 | 0.49 | 0.21 |
| 4.45 | 0.07 | 0.26 | 0.74 | 3.95 | 0.37 | 0.15 |
| 4.55 | 0.09 | 0.26 | 0.55 | 3.04 | 0.29 | 0.17 |
| 4.65 | 0.11 | 0.24 | 0.33 | 2.27 | 0.23 | 0.22 |
| 4.75 | 0.18 | 0.21 | 0.24 | 2.04 | 0.21 | 0.34 |
| 4.85 | 0.31 | 0.25 | 0.16 | 1.86 | 0.22 | 0.55 |
| 4.95 | 0.49 | 0.23 | 0.14 | 1.67 | 0.25 | 0.79 |
| 5.05 | 0.63 | 0.20 | 0.18 | 1.55 | 0.30 | 1.03 |
| 5.15 | 0.72 | 0.24 | 0.33 | 1.44 | 0.35 | 1.19 |
| 5.25 | 0.73 | 0.21 | 0.57 | 1.53 | 0.40 | 1.25 |
| 5.35 | 0.46 | 0.31 | 0.92 | 1.30 | 0.40 | 1.15 |
| 5.45 | 0.48 | 0.33 | 1.33 | 1.35 | 0.38 | 0.94 |
| 5.55 | 0.29 | 0.43 | 1.72 | 1.52 | 0.36 | 0.72 |
| 5.65 | 0.25 | 0.57 | 1.97 | 1.28 | 0.35 | 0.53 |
| 5.75 | 0.28 | 0.63 | 2.08 | 1.17 | 0.34 | 0.48 |
| 5.85 | 0.33 | 0.74 | 2.12 | 1.15 | 0.29 | 0.48 |
| 5.95 | 0.60 | 0.71 | 2.15 | 1.13 | 0.31 | 0.68 |

At 1100 K:

| r (Å) | Al–Al | Al–Sr | Al–Y | Sr–Sr | Sr–Y | Y–Y |
| --- | --- | --- | --- | --- | --- | --- |
| 2.55 | 0 | 0 | 0.01 | 0 | 0 | 0 |
| 2.65 | 0.08 | 0 | 0.13 | 0 | 0 | 0 |
| 2.75 | 0.12 | 0 | 0.67 | 0 | 0 | 0 |
| 2.85 | 0.14 | 0.01 | 2.01 | 0 | 0 | 0.02 |
| 2.95 | 0.38 | 0.08 | 3.90 | 0 | 0.01 | 0.11 |
| 3.05 | 0.44 | 0.21 | 5.21 | 0.10 | 0.03 | 0.32 |
| 3.15 | 0.47 | 0.30 | 5.48 | 0.14 | 0.08 | 0.83 |
| 3.25 | 0.66 | 0.39 | 4.51 | 0.41 | 0.18 | 1.72 |
| 3.35 | 0.76 | 0.50 | 3.37 | 1.09 | 0.36 | 2.88 |
| 3.45 | 1.36 | 0.58 | 2.34 | 2.61 | 0.54 | 3.64 |
| 3.55 | 1.68 | 0.71 | 1.47 | 4.11 | 0.84 | 4.06 |
| 3.65 | 1.70 | 0.65 | 1.01 | 5.95 | 1.11 | 3.81 |
| 3.75 | 2.08 | 0.59 | 0.84 | 7.33 | 1.21 | 3.23 |
| 3.85 | 2.01 | 0.50 | 0.72 | 7.75 | 1.24 | 2.54 |
| 3.95 | 1.87 | 0.42 | 0.75 | 7.96 | 1.09 | 1.80 |
| 4.05 | 1.73 | 0.33 | 0.72 | 7.10 | 0.91 | 1.22 |
| 4.15 | 1.22 | 0.38 | 0.75 | 6.74 | 0.89 | 0.76 |
| 4.25 | 0.78 | 0.29 | 0.74 | 5.65 | 0.68 | 0.48 |
| 4.35 | 0.43 | 0.27 | 0.74 | 4.52 | 0.59 | 0.33 |
| 4.45 | 0.39 | 0.30 | 0.68 | 3.50 | 0.41 | 0.24 |
| 4.55 | 0.17 | 0.31 | 0.50 | 3.12 | 0.33 | 0.24 |
| 4.65 | 0.31 | 0.35 | 0.42 | 2.76 | 0.35 | 0.29 |
| 4.75 | 0.26 | 0.27 | 0.35 | 2.48 | 0.29 | 0.41 |
| 4.85 | 0.34 | 0.23 | 0.29 | 2.25 | 0.25 | 0.54 |
| 4.95 | 0.45 | 0.24 | 0.27 | 2.11 | 0.27 | 0.73 |
| 5.05 | 0.50 | 0.27 | 0.33 | 1.65 | 0.30 | 0.93 |
| 5.15 | 0.54 | 0.22 | 0.48 | 1.38 | 0.31 | 1.03 |
| 5.25 | 0.66 | 0.30 | 0.71 | 1.47 | 0.32 | 1.08 |
| 5.35 | 0.52 | 0.30 | 0.98 | 1.37 | 0.31 | 1.03 |
| 5.45 | 0.45 | 0.44 | 1.23 | 1.33 | 0.32 | 0.91 |
| 5.55 | 0.46 | 0.37 | 1.56 | 1.43 | 0.31 | 0.80 |
| 5.65 | 0.45 | 0.59 | 1.78 | 1.32 | 0.33 | 0.71 |
| 5.75 | 0.53 | 0.61 | 1.92 | 1.37 | 0.33 | 0.64 |
| 5.85 | 0.64 | 0.69 | 2.04 | 1.17 | 0.36 | 0.68 |
| 5.95 | 0.91 | 0.79 | 1.99 | 1.56 | 0.36 | 0.82 |

At 1375 K:

| r (Å) | Al–Al | Al–Sr | Al–Y | Sr–Sr | Sr–Y | Y–Y |
| --- | --- | --- | --- | --- | --- | --- |
| 2.45 | 0.02 | 0 | 0 | 0 | 0 | 0 |
| 2.55 | 0.11 | 0 | 0.03 | 0 | 0 | 0 |
| 2.65 | 0.16 | 0 | 0.27 | 0 | 0 | 0 |
| 2.75 | 0.33 | 0 | 0.88 | 0 | 0 | 0.01 |
| 2.85 | 0.34 | 0.02 | 2.25 | 0 | 0 | 0.05 |
| 2.95 | 0.44 | 0.07 | 3.96 | 0.02 | 0.01 | 0.20 |
| 3.05 | 0.57 | 0.16 | 4.83 | 0.09 | 0.04 | 0.49 |
| 3.15 | 0.69 | 0.29 | 4.92 | 0.26 | 0.08 | 1.01 |
| 3.25 | 0.84 | 0.31 | 4.14 | 0.79 | 0.17 | 1.87 |
| 3.35 | 1.05 | 0.50 | 3.40 | 1.42 | 0.37 | 2.68 |
| 3.45 | 1.38 | 0.50 | 2.54 | 2.76 | 0.58 | 3.49 |
| 3.55 | 1.18 | 0.39 | 1.74 | 4.07 | 0.82 | 3.70 |
| 3.65 | 1.37 | 0.49 | 1.36 | 5.45 | 1.01 | 3.58 |
| 3.75 | 1.56 | 0.46 | 0.97 | 6.66 | 1.07 | 3.10 |
| 3.85 | 1.48 | 0.40 | 0.82 | 7.26 | 1.08 | 2.43 |
| 3.95 | 1.75 | 0.32 | 0.67 | 7.29 | 1.00 | 1.78 |
| 4.05 | 1.39 | 0.31 | 0.70 | 7.33 | 0.97 | 1.26 |
| 4.15 | 1.13 | 0.35 | 0.69 | 6.15 | 0.77 | 0.92 |
| 4.25 | 0.95 | 0.34 | 0.62 | 5.54 | 0.74 | 0.68 |
| 4.35 | 0.84 | 0.29 | 0.64 | 4.58 | 0.64 | 0.50 |
| 4.45 | 0.54 | 0.33 | 0.62 | 4.33 | 0.49 | 0.37 |
| 4.55 | 0.50 | 0.25 | 0.54 | 3.59 | 0.43 | 0.38 |
| 4.65 | 0.35 | 0.28 | 0.47 | 2.89 | 0.38 | 0.37 |
| 4.75 | 0.41 | 0.32 | 0.43 | 2.72 | 0.31 | 0.47 |
| 4.85 | 0.44 | 0.32 | 0.40 | 2.18 | 0.29 | 0.55 |
| 4.95 | 0.48 | 0.30 | 0.43 | 2.01 | 0.27 | 0.70 |
| 5.05 | 0.57 | 0.29 | 0.50 | 1.73 | 0.27 | 0.80 |
| 5.15 | 0.61 | 0.31 | 0.60 | 1.76 | 0.27 | 0.89 |
| 5.25 | 0.55 | 0.38 | 0.78 | 1.39 | 0.28 | 0.94 |
| 5.35 | 0.56 | 0.31 | 1.03 | 1.39 | 0.29 | 0.98 |
| 5.45 | 0.57 | 0.40 | 1.26 | 1.48 | 0.26 | 0.90 |
| 5.55 | 0.56 | 0.47 | 1.43 | 1.24 | 0.29 | 0.84 |
| 5.65 | 0.61 | 0.59 | 1.70 | 1.34 | 0.33 | 0.80 |
| 5.75 | 0.80 | 0.59 | 1.83 | 1.25 | 0.36 | 0.81 |
| 5.85 | 1.04 | 0.66 | 1.91 | 1.47 | 0.40 | 0.87 |
| 5.95 | 1.27 | 0.73 | 1.88 | 1.52 | 0.42 | 1.02 |

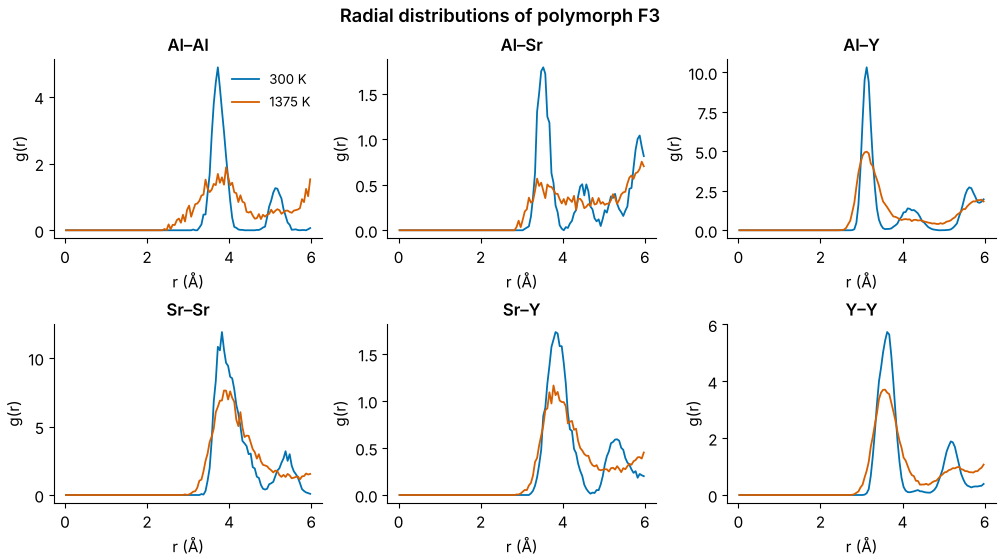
The radial distribution of each pair of elements in polymorph F3, at 300 and 1375 K.

The number of neighbours is the integral of 4πr²ρ g(r) out to the minimum after the first peak, on the finer steps. A peak under 0.8 doesn't count, and a pair is left out unless g(r), smoothed, then falls to under 1 and under 0.6 of the peak within the range gathered.

| T (K) | Pair | Peak (Å) | Height | Minimum (Å) | Of the second round the first | Of the first round the second |
| --- | --- | --- | --- | --- | --- | --- |
| 300 | Al–Al | 3.73 | 4.9 | 4.50 | 2.00 | 2.00 |
| 575 | Al–Al | 3.83 | 3.4 | 4.50 | 2.00 | 2.00 |
| 850 | Al–Al | 3.78 | 2.6 | 4.55 | 2.00 | 2.00 |
| 1100 | Al–Al | 3.73 | 2.1 | 4.60 | 2.00 | 2.00 |
| 1375 | Al–Al | 3.93 | 1.9 | 4.70 | 2.03 | 2.03 |
| 300 | Al–Sr | 3.53 | 1.8 | 4.05 | 0.50 | 0.67 |
| 575 | Al–Sr | 3.53 | 1.4 | 4.20 | 0.51 | 0.69 |
| 850 | Al–Sr | 3.53 | 1.1 | 5.05 | 0.76 | 1.01 |
| 300 | Al–Y | 3.12 | 10.3 | 3.65 | 7.52 | 2.31 |
| 575 | Al–Y | 3.12 | 7.9 | 3.75 | 7.63 | 2.35 |
| 850 | Al–Y | 3.12 | 6.7 | 4.95 | 10.99 | 3.38 |
| 1100 | Al–Y | 3.12 | 5.5 | 4.95 | 11.00 | 3.39 |
| 1375 | Al–Y | 3.12 | 5.0 | 4.90 | 10.87 | 3.34 |
| 300 | Sr–Sr | 3.83 | 11.9 | 4.90 | 7.36 | 7.36 |
| 300 | Sr–Y | 3.83 | 1.7 | 4.75 | 4.33 | 1.00 |
| 575 | Sr–Y | 3.88 | 1.5 | 4.75 | 4.34 | 1.00 |
| 850 | Sr–Y | 3.73 | 1.4 | 4.80 | 4.36 | 1.01 |
| 1100 | Sr–Y | 3.83 | 1.3 | 4.95 | 4.56 | 1.05 |
| 1375 | Sr–Y | 3.78 | 1.2 | 5.05 | 4.65 | 1.07 |
| 300 | Y–Y | 3.62 | 5.7 | 4.65 | 9.39 | 9.39 |
| 575 | Y–Y | 3.58 | 5.0 | 4.45 | 9.26 | 9.26 |
| 850 | Y–Y | 3.58 | 4.6 | 4.50 | 9.29 | 9.29 |
| 1100 | Y–Y | 3.58 | 4.1 | 4.55 | 9.32 | 9.32 |
| 1375 | Y–Y | 3.58 | 3.7 | 4.55 | 9.30 | 9.30 |

### Vibrational spectra

Each element's spectrum is the power of the Fourier transform of its velocities, in overlapping windows of 4 ps, with the frequencies corrected for the time step. For comparison the 720 harmonic modes of the same box were found at 0 K by finite displacements, up to 7.9 THz, and none is imaginary beyond 0.3i THz. The difference between the two is from expansion and anharmonic motion.

The spectrum of Al in 1/THz, smoothed by a Gaussian of σ = 0.15 THz, up to 8.9 THz and without the empty rows:

| THz | Harmonic | 300 K | 575 K | 850 K | 1100 K | 1375 K |
| --- | --- | --- | --- | --- | --- | --- |
| 0.12 | 0.003 | 0.000 | 0.000 | 0.000 | 0.001 | 0.002 |
| 0.38 | 0.000 | 0.001 | 0.001 | 0.002 | 0.004 | 0.006 |
| 0.62 | 0.003 | 0.003 | 0.005 | 0.008 | 0.010 | 0.014 |
| 0.88 | 0.007 | 0.006 | 0.009 | 0.016 | 0.018 | 0.027 |
| 1.12 | 0.008 | 0.011 | 0.016 | 0.026 | 0.032 | 0.045 |
| 1.38 | 0.018 | 0.029 | 0.034 | 0.042 | 0.050 | 0.059 |
| 1.62 | 0.044 | 0.050 | 0.057 | 0.064 | 0.065 | 0.066 |
| 1.88 | 0.053 | 0.064 | 0.078 | 0.080 | 0.074 | 0.069 |
| 2.12 | 0.074 | 0.071 | 0.081 | 0.082 | 0.072 | 0.068 |
| 2.38 | 0.075 | 0.068 | 0.069 | 0.074 | 0.067 | 0.063 |
| 2.62 | 0.063 | 0.063 | 0.061 | 0.063 | 0.063 | 0.061 |
| 2.88 | 0.060 | 0.060 | 0.053 | 0.054 | 0.058 | 0.061 |
| 3.12 | 0.048 | 0.052 | 0.048 | 0.049 | 0.055 | 0.061 |
| 3.38 | 0.041 | 0.044 | 0.046 | 0.047 | 0.052 | 0.059 |
| 3.62 | 0.040 | 0.040 | 0.040 | 0.045 | 0.049 | 0.055 |
| 3.88 | 0.031 | 0.033 | 0.033 | 0.040 | 0.046 | 0.053 |
| 4.12 | 0.020 | 0.024 | 0.029 | 0.038 | 0.047 | 0.057 |
| 4.38 | 0.012 | 0.019 | 0.029 | 0.040 | 0.051 | 0.066 |
| 4.62 | 0.008 | 0.017 | 0.031 | 0.047 | 0.061 | 0.079 |
| 4.88 | 0.005 | 0.019 | 0.038 | 0.061 | 0.082 | 0.100 |
| 5.12 | 0.002 | 0.032 | 0.061 | 0.086 | 0.116 | 0.134 |
| 5.38 | 0.018 | 0.078 | 0.111 | 0.126 | 0.162 | 0.183 |
| 5.62 | 0.125 | 0.157 | 0.175 | 0.180 | 0.220 | 0.244 |
| 5.88 | 0.267 | 0.208 | 0.224 | 0.242 | 0.281 | 0.310 |
| 6.12 | 0.207 | 0.228 | 0.259 | 0.312 | 0.356 | 0.362 |
| 6.38 | 0.202 | 0.300 | 0.355 | 0.411 | 0.426 | 0.363 |
| 6.62 | 0.295 | 0.498 | 0.506 | 0.489 | 0.412 | 0.305 |
| 6.88 | 0.654 | 0.622 | 0.571 | 0.440 | 0.301 | 0.224 |
| 7.12 | 0.723 | 0.545 | 0.429 | 0.283 | 0.179 | 0.157 |
| 7.38 | 0.591 | 0.331 | 0.205 | 0.144 | 0.109 | 0.114 |
| 7.62 | 0.174 | 0.141 | 0.081 | 0.076 | 0.078 | 0.087 |
| 7.88 | 0.102 | 0.056 | 0.042 | 0.051 | 0.063 | 0.071 |
| 8.12 | 0.023 | 0.020 | 0.031 | 0.042 | 0.054 | 0.060 |
| 8.38 | 0.000 | 0.014 | 0.028 | 0.035 | 0.046 | 0.050 |
| 8.62 | 0.000 | 0.014 | 0.025 | 0.031 | 0.038 | 0.039 |
| 8.88 | 0.000 | 0.012 | 0.023 | 0.027 | 0.032 | 0.033 |

The spectrum of Sr in 1/THz, smoothed by a Gaussian of σ = 0.15 THz, up to 8.9 THz and without the empty rows:

| THz | Harmonic | 300 K | 575 K | 850 K | 1100 K | 1375 K |
| --- | --- | --- | --- | --- | --- | --- |
| 0.12 | 0.009 | 0.001 | 0.002 | 0.006 | 0.023 | 0.046 |
| 0.38 | 0.002 | 0.008 | 0.015 | 0.030 | 0.058 | 0.079 |
| 0.62 | 0.036 | 0.035 | 0.055 | 0.090 | 0.130 | 0.139 |
| 0.88 | 0.088 | 0.101 | 0.130 | 0.173 | 0.207 | 0.199 |
| 1.12 | 0.215 | 0.171 | 0.206 | 0.222 | 0.255 | 0.238 |
| 1.38 | 0.234 | 0.225 | 0.261 | 0.244 | 0.277 | 0.262 |
| 1.62 | 0.265 | 0.278 | 0.289 | 0.277 | 0.292 | 0.277 |
| 1.88 | 0.285 | 0.298 | 0.325 | 0.315 | 0.311 | 0.304 |
| 2.12 | 0.332 | 0.300 | 0.349 | 0.356 | 0.328 | 0.346 |
| 2.38 | 0.355 | 0.326 | 0.344 | 0.386 | 0.350 | 0.374 |
| 2.62 | 0.370 | 0.389 | 0.378 | 0.395 | 0.353 | 0.367 |
| 2.88 | 0.410 | 0.441 | 0.400 | 0.359 | 0.329 | 0.333 |
| 3.12 | 0.376 | 0.395 | 0.359 | 0.300 | 0.295 | 0.291 |
| 3.38 | 0.314 | 0.298 | 0.279 | 0.260 | 0.249 | 0.238 |
| 3.62 | 0.239 | 0.247 | 0.216 | 0.223 | 0.195 | 0.171 |
| 3.88 | 0.203 | 0.213 | 0.167 | 0.153 | 0.127 | 0.107 |
| 4.12 | 0.145 | 0.141 | 0.102 | 0.080 | 0.073 | 0.066 |
| 4.38 | 0.069 | 0.066 | 0.050 | 0.042 | 0.043 | 0.041 |
| 4.62 | 0.025 | 0.024 | 0.022 | 0.023 | 0.025 | 0.026 |
| 4.88 | 0.004 | 0.009 | 0.010 | 0.014 | 0.016 | 0.017 |
| 5.12 | 0.001 | 0.005 | 0.007 | 0.010 | 0.012 | 0.013 |
| 5.38 | 0.001 | 0.004 | 0.006 | 0.008 | 0.009 | 0.010 |
| 5.62 | 0.003 | 0.005 | 0.005 | 0.006 | 0.007 | 0.008 |
| 5.88 | 0.004 | 0.004 | 0.004 | 0.005 | 0.005 | 0.006 |
| 6.12 | 0.001 | 0.002 | 0.003 | 0.004 | 0.004 | 0.004 |
| 6.38 | 0.000 | 0.001 | 0.002 | 0.003 | 0.003 | 0.003 |
| 6.62 | 0.000 | 0.001 | 0.002 | 0.002 | 0.002 | 0.002 |
| 6.88 | 0.001 | 0.001 | 0.002 | 0.002 | 0.002 | 0.002 |
| 7.12 | 0.001 | 0.001 | 0.001 | 0.001 | 0.001 | 0.001 |
| 7.38 | 0.001 | 0.001 | 0.001 | 0.001 | 0.001 | 0.001 |
| 7.62 | 0.001 | 0.000 | 0.000 | 0.001 | 0.001 | 0.001 |
| 7.88 | 0.000 | 0.000 | 0.000 | 0.000 | 0.000 | 0.001 |

The spectrum of Y in 1/THz, smoothed by a Gaussian of σ = 0.15 THz, up to 8.9 THz and without the empty rows:

| THz | Harmonic | 300 K | 575 K | 850 K | 1100 K | 1375 K |
| --- | --- | --- | --- | --- | --- | --- |
| 0.12 | 0.010 | 0.000 | 0.001 | 0.001 | 0.002 | 0.003 |
| 0.38 | 0.001 | 0.002 | 0.003 | 0.005 | 0.009 | 0.012 |
| 0.62 | 0.008 | 0.008 | 0.013 | 0.021 | 0.026 | 0.032 |
| 0.88 | 0.019 | 0.017 | 0.026 | 0.043 | 0.050 | 0.066 |
| 1.12 | 0.026 | 0.034 | 0.047 | 0.069 | 0.088 | 0.112 |
| 1.38 | 0.060 | 0.088 | 0.100 | 0.113 | 0.138 | 0.159 |
| 1.62 | 0.141 | 0.155 | 0.164 | 0.172 | 0.191 | 0.204 |
| 1.88 | 0.170 | 0.198 | 0.224 | 0.227 | 0.238 | 0.250 |
| 2.12 | 0.235 | 0.234 | 0.266 | 0.267 | 0.275 | 0.281 |
| 2.38 | 0.284 | 0.268 | 0.286 | 0.293 | 0.299 | 0.294 |
| 2.62 | 0.309 | 0.307 | 0.300 | 0.306 | 0.307 | 0.298 |
| 2.88 | 0.315 | 0.333 | 0.310 | 0.315 | 0.315 | 0.304 |
| 3.12 | 0.305 | 0.330 | 0.329 | 0.320 | 0.315 | 0.314 |
| 3.38 | 0.333 | 0.327 | 0.334 | 0.323 | 0.309 | 0.310 |
| 3.62 | 0.338 | 0.329 | 0.323 | 0.320 | 0.300 | 0.290 |
| 3.88 | 0.330 | 0.338 | 0.303 | 0.292 | 0.266 | 0.255 |
| 4.12 | 0.331 | 0.306 | 0.265 | 0.241 | 0.217 | 0.202 |
| 4.38 | 0.254 | 0.220 | 0.208 | 0.182 | 0.167 | 0.144 |
| 4.62 | 0.161 | 0.145 | 0.141 | 0.125 | 0.112 | 0.095 |
| 4.88 | 0.111 | 0.088 | 0.080 | 0.075 | 0.066 | 0.062 |
| 5.12 | 0.052 | 0.040 | 0.038 | 0.040 | 0.042 | 0.045 |
| 5.38 | 0.009 | 0.016 | 0.021 | 0.026 | 0.033 | 0.036 |
| 5.62 | 0.004 | 0.013 | 0.019 | 0.023 | 0.029 | 0.032 |
| 5.88 | 0.013 | 0.015 | 0.020 | 0.024 | 0.029 | 0.031 |
| 6.12 | 0.013 | 0.017 | 0.021 | 0.025 | 0.030 | 0.030 |
| 6.38 | 0.013 | 0.021 | 0.024 | 0.029 | 0.032 | 0.028 |
| 6.62 | 0.017 | 0.030 | 0.030 | 0.032 | 0.029 | 0.023 |
| 6.88 | 0.034 | 0.036 | 0.034 | 0.028 | 0.021 | 0.017 |
| 7.12 | 0.039 | 0.033 | 0.026 | 0.018 | 0.013 | 0.012 |
| 7.38 | 0.035 | 0.021 | 0.013 | 0.010 | 0.009 | 0.009 |
| 7.62 | 0.011 | 0.010 | 0.006 | 0.006 | 0.006 | 0.007 |
| 7.88 | 0.007 | 0.004 | 0.003 | 0.004 | 0.005 | 0.006 |
| 8.12 | 0.002 | 0.002 | 0.002 | 0.003 | 0.004 | 0.005 |
| 8.38 | 0.000 | 0.001 | 0.002 | 0.003 | 0.003 | 0.004 |
| 8.62 | 0.000 | 0.001 | 0.002 | 0.002 | 0.003 | 0.003 |
| 8.88 | 0.000 | 0.001 | 0.002 | 0.002 | 0.002 | 0.002 |

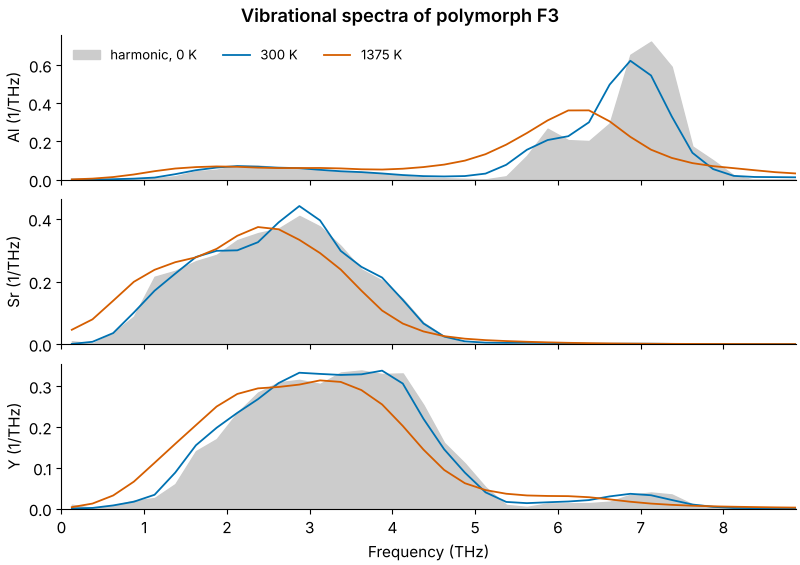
Each element's vibrational spectrum in polymorph F3, from its velocities at 300 and 1375 K, over the harmonic spectrum of the same box at 0 K (grey). Each curve has an area of 1.

Each element's mean frequency is the first moment of its spectrum before smoothing, from 0.2 THz to a quarter above the highest harmonic mode. Broad tails count in it, so it can rise while the peaks fall. The table has it in THz, with the error from the scatter between parts of the run, and its change from the harmonic one.

| Element | Harmonic | 300 K | 575 K | 850 K | 1100 K | 1375 K |
| --- | --- | --- | --- | --- | --- | --- |
| Al | 6.21 | 6.08 ± 0.02 (−2.2%) | 5.94 ± 0.03 (−4.4%) | 5.79 ± 0.03 (−6.9%) | 5.68 ± 0.03 (−8.6%) | 5.57 ± 0.01 (−10.4%) |
| Sr | 2.58 | 2.62 ± 0.01 (+1.6%) | 2.51 ± 0.01 (−2.9%) | 2.44 ± 0.02 (−5.4%) | 2.35 ± 0.04 (−9.1%) | 2.32 ± 0.03 (−10.0%) |
| Y | 3.38 | 3.35 ± 0.01 (−1.0%) | 3.28 ± 0.01 (−3.1%) | 3.22 ± 0.01 (−4.8%) | 3.16 ± 0.01 (−6.7%) | 3.09 ± 0.01 (−8.8%) |

Further known sources of error: the dynamics' short sampling or drift.
